# Simulated properties of SrCoCu3O4, polymorph S60 (part 1 of 2)

The nominal charges in SrCoCu3O4 are Sr +2, Co +3, Cu +1 and O -2. A structure search gave the polymorphs and their orderings their names. “The learned potential” is the interatomic potential of that search. PET-MAD and PET-OMat are open learned potentials, and are named wherever they're used. Our DFT code, like VASP, is a plane-wave DFT code. These logs supplement a report on the compound, whose other calculations supply the inputs that aren't derived here.

S60, an ordered state, as relaxed in r²SCAN+rVV10 with no U, in fractional coordinates:
Pnma; a 10.554, b 6.194, c 7.601, α 90.0, β 90.0, γ 90.0
Sr 4c 0.400 0.250 0.979
Co 4c 0.890 0.750 0.818
Cu 4c 0.210 0.750 0.081
Cu 8d 0.092 0.471 0.881
O 8d 0.708 0.043 0.437
O 8d 0.982 0.541 0.705
Sr has 6 O at 2.44–2.49 Å; Co has 4 O at 1.83–1.88 Å; Cu has 2 O at 1.82–1.86 Å.
By those neighbours, the Sr polyhedra share edges with one another and form chains; no two Co share an anion; the Cu polyhedra share corners with one another and form isolated groups. All the bonds between cations and anions together form a three-dimensional network.

A calculation below may use another cell or other axes, or relax the structure again.

## Charges and bonding of SrCoCu3O4 in polymorph S60

It is one ordered structure, in space group Pnma.

Bader's analysis divides space at the surfaces across which the electron density has no gradient, so that each nucleus has a basin. The basins were found in the density of all electrons, rebuilt from the projector-augmented waves, with the weights of Yu and Trinkle in critic2. The smooth valence density was then added up in them, since a grid can't resolve the cusps at the nuclei.

The cell has 36 atoms, and these vectors in Å, which fix the axes x, y and z and all fractional coordinates: a₁ = (0.0000, 6.1935, 0.0000); a₂ = (0.0000, 0.0000, 7.6006); a₃ = (10.5544, 0.0000, 0.0000). The density is that of r²SCAN+rVV10 in VASP at 600 eV, on a 3×3×2 mesh of k-points, and is tabulated on a grid of 108×128×180 points. A Hubbard U − J of 4 eV on the d shell of Co is added, as calculated in VASP for this composition, chosen within the range tried to match half of HSE06's gap, and the structure is kept as it was relaxed, without a U and with the relaxation's own spins. The spins are in the lowest collinear order that was found for a cell of 36 atoms, with all parallel.

```
       N       E                     dE             d eps       ncg     rms          rms(c)
DAV:   1     0.751108873682E+04    0.75111E+04   -0.16188E+05  9460   0.317E+03
DAV:   2     0.147927178388E+04   -0.60318E+04   -0.55853E+04  9692   0.108E+03
DAV:   3    -0.151440969867E+03   -0.16307E+04   -0.15315E+04 12936   0.675E+02
DAV:   4    -0.471747573336E+03   -0.32031E+03   -0.29077E+03 12988   0.343E+02
DAV:   5    -0.546071926127E+03   -0.74324E+02   -0.70277E+02 13056   0.227E+02
DAV:   6    -0.565641454577E+03   -0.19570E+02   -0.18833E+02 13056   0.835E+01    0.909E+01
DAV:   7    -0.400169808054E+03    0.16547E+03   -0.36696E+02 12104   0.360E+02    0.708E+01
DAV:   8    -0.386208472857E+03    0.13961E+02   -0.10796E+02 12016   0.313E+02    0.624E+01
DAV:   9    -0.385028550661E+03    0.11799E+01   -0.41128E+01 12888   0.726E+01    0.339E+01
DAV:  10    -0.384275546432E+03    0.75300E+00   -0.15195E+01 13056   0.702E+01    0.216E+01
DAV:  11    -0.385746429434E+03   -0.14709E+01   -0.52626E+00 13056   0.373E+01    0.140E+01
DAV:  12    -0.386861592179E+03   -0.11152E+01   -0.21626E+00 13000   0.247E+01    0.116E+01
DAV:  13    -0.387386884154E+03   -0.52529E+00   -0.95255E-01 12144   0.194E+01    0.110E+01
DAV:  14    -0.387149533163E+03    0.23735E+00   -0.31362E-01 12928   0.691E+00    0.117E+01
DAV:  15    -0.388027280395E+03   -0.87775E+00   -0.35792E-01 12712   0.137E+01    0.102E+01
DAV:  16    -0.388897092158E+03   -0.86981E+00   -0.91585E-01 11968   0.417E+01    0.727E+00
DAV:  17    -0.388860661091E+03    0.36431E-01   -0.91572E-01 13016   0.183E+01    0.773E+00
DAV:  18    -0.389120871112E+03   -0.26021E+00   -0.19204E-01 12560   0.536E+00    0.510E+00
DAV:  19    -0.389269339721E+03   -0.14847E+00   -0.14417E-01 12872   0.106E+01    0.219E+00
DAV:  20    -0.389329994155E+03   -0.60654E-01   -0.15329E-01 12928   0.799E+00    0.207E+00
DAV:  21    -0.389366016259E+03   -0.36022E-01   -0.52822E-02 12992   0.520E+00    0.152E+00
DAV:  22    -0.389401153598E+03   -0.35137E-01   -0.22059E-02 12992   0.447E+00    0.717E-01
DAV:  23    -0.389412683743E+03   -0.11530E-01   -0.14695E-02 12904   0.212E+00    0.561E-01
DAV:  24    -0.389420093780E+03   -0.74100E-02   -0.52141E-03 12624   0.167E+00    0.433E-01
DAV:  25    -0.389428672440E+03   -0.85787E-02   -0.58188E-03 12288   0.278E+00    0.277E-01
DAV:  26    -0.389431476889E+03   -0.28044E-02   -0.44045E-03 12520   0.175E+00    0.288E-01
DAV:  27    -0.389432704780E+03   -0.12279E-02   -0.16377E-03 11896   0.783E-01    0.196E-01
DAV:  28    -0.389433620172E+03   -0.91539E-03   -0.58102E-04 11712   0.609E-01    0.126E-01
DAV:  29    -0.389435099073E+03   -0.14789E-02   -0.13477E-03 10240   0.126E+00    0.112E-01
DAV:  30    -0.389435664186E+03   -0.56511E-03   -0.90038E-04 10536   0.545E-01    0.824E-02
DAV:  31    -0.389435823808E+03   -0.15962E-03   -0.18190E-04  8096   0.163E-01    0.797E-02
DAV:  32    -0.389435939693E+03   -0.11589E-03   -0.45252E-05  5872   0.134E-01    0.718E-02
DAV:  33    -0.389436236145E+03   -0.29645E-03   -0.95586E-05  6144   0.301E-01    0.705E-02
DAV:  34    -0.389436813738E+03   -0.57759E-03   -0.49062E-04  8944   0.613E-01    0.903E-02
DAV:  35    -0.389437645640E+03   -0.83190E-03   -0.87710E-04  9816   0.912E-01    0.961E-02
DAV:  36    -0.389438605934E+03   -0.96029E-03   -0.12303E-03 10640   0.112E+00    0.973E-02
DAV:  37    -0.389439488905E+03   -0.88297E-03   -0.10593E-03 10168   0.984E-01    0.878E-02
DAV:  38    -0.389440644960E+03   -0.11561E-02   -0.24074E-03 10896   0.176E+00    0.770E-02
DAV:  39    -0.389441849038E+03   -0.12041E-02   -0.41404E-03 11776   0.181E+00    0.750E-02
DAV:  40    -0.389442779503E+03   -0.93047E-03   -0.71913E-03 11736   0.314E+00    0.858E-02
DAV:  41    -0.389443824139E+03   -0.10446E-02   -0.28817E-03 11296   0.267E-01    0.594E-02
DAV:  42    -0.389443879983E+03   -0.55844E-04   -0.17810E-04  8704   0.856E-02    0.579E-02
DAV:  43    -0.389443473254E+03    0.40673E-03   -0.34866E-04  9120   0.772E-01    0.593E-02
DAV:  44    -0.389443808571E+03   -0.33532E-03   -0.48115E-04  9344   0.925E-01    0.809E-02
DAV:  45    -0.389442725416E+03    0.10832E-02   -0.12541E-03 10016   0.158E+00    0.109E-01
DAV:  46    -0.389441521171E+03    0.12042E-02   -0.39155E-03 11320   0.156E+00    0.125E-01
DAV:  47    -0.389441988220E+03   -0.46705E-03   -0.53696E-04 10304   0.184E-01    0.123E-01
DAV:  48    -0.389441282249E+03    0.70597E-03   -0.49242E-04  9536   0.836E-01    0.128E-01
DAV:  49    -0.389440979961E+03    0.30229E-03   -0.53279E-04  8600   0.480E-01    0.126E-01
DAV:  50    -0.389440510405E+03    0.46956E-03   -0.32884E-04  8600   0.644E-01    0.128E-01
DAV:  51    -0.389439859842E+03    0.65056E-03   -0.84592E-04 10304   0.745E-01    0.141E-01
DAV:  52    -0.389440139879E+03   -0.28004E-03   -0.11331E-04  6792   0.225E-01    0.150E-01
DAV:  53    -0.389440035637E+03    0.10424E-03   -0.25779E-05  4560   0.156E-01    0.154E-01
DAV:  54    -0.389439605840E+03    0.42980E-03   -0.12518E-04  7000   0.402E-01    0.168E-01
DAV:  55    -0.389439245116E+03    0.36072E-03   -0.25451E-04  7304   0.396E-01    0.176E-01
DAV:  56    -0.389439047596E+03    0.19752E-03   -0.59292E-05  5704   0.235E-01    0.182E-01
DAV:  57    -0.389438737200E+03    0.31040E-03   -0.16356E-04  6656   0.321E-01    0.187E-01
DAV:  58    -0.389438973236E+03   -0.23604E-03   -0.12430E-04  6160   0.205E-01    0.179E-01
DAV:  59    -0.389439139526E+03   -0.16629E-03   -0.27292E-05  4584   0.171E-01    0.175E-01
DAV:  60    -0.389438868406E+03    0.27112E-03   -0.48957E-05  5624   0.278E-01    0.182E-01
DAV:  61    -0.389438584961E+03    0.28345E-03   -0.51445E-05  5616   0.245E-01    0.195E-01
DAV:  62    -0.389437764425E+03    0.82054E-03   -0.61610E-04  9336   0.688E-01    0.230E-01
DAV:  63    -0.389437318316E+03    0.44611E-03   -0.37477E-04  8744   0.436E-01    0.248E-01
DAV:  64    -0.389436472773E+03    0.84554E-03   -0.47904E-04  9376   0.719E-01    0.272E-01
DAV:  65    -0.389435958010E+03    0.51476E-03   -0.59049E-04  9744   0.500E-01    0.284E-01
DAV:  66    -0.389436048635E+03   -0.90625E-04   -0.57589E-05  7144   0.555E-02    0.283E-01
DAV:  67    -0.389436062724E+03   -0.14089E-04   -0.63395E-06  4344   0.501E-02    0.287E-01
DAV:  68    -0.389436105719E+03   -0.42995E-04   -0.38902E-06  3864   0.417E-02    0.279E-01
DAV:  69    -0.389436325836E+03   -0.22012E-03   -0.15777E-05  4352   0.188E-01    0.275E-01
DAV:  70    -0.389436400262E+03   -0.74426E-04   -0.48090E-06  3880   0.791E-02    0.272E-01
DAV:  71    -0.389436632988E+03   -0.23273E-03   -0.37346E-05  4680   0.178E-01    0.264E-01
DAV:  72    -0.389436666945E+03   -0.33957E-04   -0.65195E-05  5664   0.554E-02    0.262E-01
DAV:  73    -0.389436314918E+03    0.35203E-03   -0.40901E-05  5576   0.306E-01    0.267E-01
DAV:  74    -0.389436802594E+03   -0.48768E-03   -0.68977E-05  6384   0.416E-01    0.256E-01
DAV:  75    -0.389436725658E+03    0.76936E-04   -0.58852E-06  4072   0.810E-02    0.257E-01
DAV:  76    -0.389436632944E+03    0.92714E-04   -0.43551E-06  3976   0.101E-01    0.256E-01
DAV:  77    -0.389435506988E+03    0.11260E-02   -0.50162E-04  8928   0.877E-01    0.273E-01
DAV:  78    -0.389435673370E+03   -0.16638E-03   -0.15855E-04  7704   0.703E-02    0.270E-01
DAV:  79    -0.389435647520E+03    0.25850E-04   -0.68727E-06  4000   0.730E-02    0.270E-01
DAV:  80    -0.389435387176E+03    0.26034E-03   -0.32765E-05  4760   0.201E-01    0.276E-01
DAV:  81    -0.389435423753E+03   -0.36576E-04   -0.37323E-05  5944   0.418E-02    0.273E-01
DAV:  82    -0.389437057729E+03   -0.16340E-02   -0.41503E-02 12336   0.784E+00    0.154E-01
DAV:  83    -0.389442406378E+03   -0.53486E-02   -0.14153E-02 11400   0.522E-01    0.938E-02
DAV:  84    -0.389442798887E+03   -0.39251E-03   -0.87165E-04 10752   0.308E-01    0.858E-02
DAV:  85    -0.389443127506E+03   -0.32862E-03   -0.52499E-04  8984   0.585E-01    0.812E-02
DAV:  86    -0.389443138049E+03   -0.10542E-04   -0.12115E-04  7512   0.109E-01    0.793E-02
DAV:  87    -0.389443074697E+03    0.63352E-04   -0.12978E-05  4640   0.124E-01    0.800E-02
DAV:  88    -0.389443073104E+03    0.15929E-05   -0.16758E-05  4968   0.760E-02
   1 F= -.38944307E+03 E0= -.38944307E+03  d E =-.123886E-20  mag=     8.0009
```

This is critic2's table, with the atoms in order of atomic number. Volumes are in bohr³, each of 0.14818 Å³. The last column has the valence electrons in each basin, and the columns cp, ncp and mult, which label the sites, aren't used. Nor are Pop and Lap, the sums of the whole density and its Laplacian, which the cusps spoil.

```
* Integrated atomic properties
# Integrable properties 1 to 4
# Id   cp   ncp   Name  Z   mult     Volume            Pop             Lap          electrons
  1    1    1      O    8   --   8.24062444E+01  9.12817645E+00 -5.14131714E-01  7.13873803E+00
  2    2    1      O    8   --   8.24062444E+01  9.12817645E+00 -5.14131714E-01  7.13873803E+00
  3    3    1      O    8   --   8.24062444E+01  9.12817645E+00 -5.14131714E-01  7.13873803E+00
  4    4    1      O    8   --   8.24062444E+01  9.12817645E+00 -5.14131714E-01  7.13873803E+00
  5    5    2      O    8   --   9.05310220E+01  9.17246908E+00  8.33774937E-03  7.18135425E+00
  6    6    2      O    8   --   9.05310220E+01  9.17246908E+00  8.33774939E-03  7.18135425E+00
  7    7    2      O    8   --   9.05310220E+01  9.17246908E+00  8.33774941E-03  7.18135425E+00
  8    8    2      O    8   --   9.05310220E+01  9.17246908E+00  8.33774938E-03  7.18135425E+00
  9    9    1      O    8   --   8.24062444E+01  9.12817645E+00 -5.14131714E-01  7.13873803E+00
  10   10   1      O    8   --   8.24062444E+01  9.12817645E+00 -5.14131714E-01  7.13873803E+00
  11   11   1      O    8   --   8.24062444E+01  9.12817645E+00 -5.14131714E-01  7.13873803E+00
  12   12   1      O    8   --   8.24062444E+01  9.12817645E+00 -5.14131714E-01  7.13873803E+00
  13   13   2      O    8   --   9.05310220E+01  9.17246908E+00  8.33774940E-03  7.18135425E+00
  14   14   2      O    8   --   9.05310220E+01  9.17246908E+00  8.33774940E-03  7.18135425E+00
  15   15   2      O    8   --   9.05310220E+01  9.17246908E+00  8.33774939E-03  7.18135425E+00
  16   16   2      O    8   --   9.05310220E+01  9.17246908E+00  8.33774936E-03  7.18135425E+00
  17   17   3      Co   27  --   6.84769809E+01  2.54952018E+01 -2.38374956E-02  1.55981420E+01
  18   18   3      Co   27  --   6.84769809E+01  2.54952018E+01 -2.38374956E-02  1.55981420E+01
  19   19   3      Co   27  --   6.84769809E+01  2.54952018E+01 -2.38374956E-02  1.55981420E+01
  20   20   3      Co   27  --   6.84769809E+01  2.54952018E+01 -2.38374957E-02  1.55981420E+01
  21   21   4      Cu   29  --   1.15590626E+02  2.82242561E+01  1.14492181E+00  1.04387528E+01
  22   22   4      Cu   29  --   1.15590626E+02  2.82242561E+01  1.14492181E+00  1.04387528E+01
  23   23   4      Cu   29  --   1.15590626E+02  2.82242561E+01  1.14492181E+00  1.04387528E+01
  24   24   4      Cu   29  --   1.15590626E+02  2.82242561E+01  1.14492181E+00  1.04387528E+01
  25   25   5      Cu   29  --   9.81609129E+01  2.77133624E+01 -2.26414346E-02  1.04658356E+01
  26   26   5      Cu   29  --   9.81609129E+01  2.77133624E+01 -2.26414346E-02  1.04658356E+01
  27   27   5      Cu   29  --   9.81609129E+01  2.77133624E+01 -2.26414345E-02  1.04658356E+01
  28   28   5      Cu   29  --   9.81609129E+01  2.77133624E+01 -2.26414345E-02  1.04658356E+01
  29   29   5      Cu   29  --   9.81609129E+01  2.77133624E+01 -2.26414346E-02  1.04658356E+01
  30   30   5      Cu   29  --   9.81609129E+01  2.77133624E+01 -2.26414345E-02  1.04658356E+01
  31   31   5      Cu   29  --   9.81609129E+01  2.77133624E+01 -2.26414346E-02  1.04658356E+01
  32   32   5      Cu   29  --   9.81609129E+01  2.77133624E+01 -2.26414346E-02  1.04658356E+01
  33   33   6      Sr   38  --   1.11954322E+02  3.76246167E+01 -6.42135179E-02  8.39125082E+00
  34   34   6      Sr   38  --   1.11954322E+02  3.76246167E+01 -6.42135180E-02  8.39125082E+00
  35   35   6      Sr   38  --   1.11954322E+02  3.76246167E+01 -6.42135182E-02  8.39125082E+00
  36   36   6      Sr   38  --   1.11954322E+02  3.76246167E+01 -6.42135176E-02  8.39125082E+00
------------------------------------------------------------------------------------------------
  Sum                            3.35287315E+03  7.33488362E+02 -3.27337324E-11  3.36000006E+02
```

critic2 took 5.0 s, reading the grids included, with 16 threads (Intel(R) Xeon(R) Processor).

The basins hold 336.000 of the cell's 336 valence electrons, and fill 496.84 of its 496.84 Å³. An atom's charge is the valence count that the calculation gives it, less the electrons N in its basin. Its radius is that of a sphere of the basin's volume.

The moments are sums of VASP's spin density in soft-edged spheres round the atoms, as large as can be without overlapping (radii Co 0.83 Å). They miss the spin between the spheres, so they can lie below VASP's projected moments.

| Site | Atoms | Fractional position | Valence | N | Charge (e) | Volume (Å³) | Radius (Å) | Moment in a sphere (μB) |
| --- | --- | --- | --- | --- | --- | --- | --- | --- |
| Sr | 4 | 0.250 0.979 0.400 | 10 | 8.391 | +1.609 | 16.59 | 1.58 | 0.00, 0.00, 0.00, 0.00 |
| Co | 4 | 0.750 0.818 0.890 | 17 | 15.598 | +1.402 | 10.15 | 1.34 | +1.96, +1.96, +1.96, +1.96 |
| Cu1 | 4 | 0.750 0.081 0.210 | 11 | 10.439 | +0.561 | 17.13 | 1.60 | -0.01, -0.01, -0.01, -0.01 |
| Cu2 | 8 | 0.471 0.881 0.092 | 11 | 10.466 | +0.534 | 14.55 | 1.51 | -0.03, -0.03, -0.03, -0.03, -0.03, -0.03, -0.03, -0.03 |
| O1 | 8 | 0.043 0.437 0.708 | 6 | 7.139 | -1.139 | 12.21 | 1.43 | -0.01, -0.01, -0.01, -0.01, -0.01, -0.01, -0.01, -0.01 |
| O2 | 8 | 0.541 0.705 0.982 | 6 | 7.181 | -1.181 | 13.42 | 1.47 | -0.04, -0.04, -0.04, -0.04, -0.04, -0.04, -0.04, -0.04 |

For an error bar the charges were found again in r²SCAN+U with lighter settings: 500 eV, a 2×2×1 mesh, a grid of 90×108×150 points and no rVV10.

```
* Integrated atomic properties
# Integrable properties 1 to 4
# Id   cp   ncp   Name  Z   mult     Volume            Pop             Lap          electrons
  1    1    1      O    8   --   8.24254920E+01  9.19087609E+00  7.23607728E-02  7.13788162E+00
  2    2    1      O    8   --   8.24254920E+01  9.19087609E+00  7.23607728E-02  7.13788162E+00
  3    3    1      O    8   --   8.24254920E+01  9.19087609E+00  7.23607728E-02  7.13788162E+00
  4    4    1      O    8   --   8.24254920E+01  9.19087609E+00  7.23607728E-02  7.13788162E+00
  5    5    2      O    8   --   9.04409869E+01  9.15554825E+00  1.13878282E-02  7.17860651E+00
  6    6    2      O    8   --   9.04409869E+01  9.15554825E+00  1.13878282E-02  7.17860651E+00
  7    7    2      O    8   --   9.04409869E+01  9.15554825E+00  1.13878282E-02  7.17860651E+00
  8    8    2      O    8   --   9.04409869E+01  9.15554825E+00  1.13878282E-02  7.17860651E+00
  9    9    1      O    8   --   8.24254920E+01  9.19087609E+00  7.23607728E-02  7.13788162E+00
  10   10   1      O    8   --   8.24254920E+01  9.19087609E+00  7.23607728E-02  7.13788162E+00
  11   11   1      O    8   --   8.24254920E+01  9.19087609E+00  7.23607728E-02  7.13788162E+00
  12   12   1      O    8   --   8.24254920E+01  9.19087609E+00  7.23607728E-02  7.13788162E+00
  13   13   2      O    8   --   9.04409869E+01  9.15554825E+00  1.13878282E-02  7.17860651E+00
  14   14   2      O    8   --   9.04409869E+01  9.15554825E+00  1.13878282E-02  7.17860651E+00
  15   15   2      O    8   --   9.04409869E+01  9.15554825E+00  1.13878282E-02  7.17860651E+00
  16   16   2      O    8   --   9.04409869E+01  9.15554825E+00  1.13878282E-02  7.17860651E+00
  17   17   3      Co   27  --   6.83854038E+01  2.41739340E+01  1.64136859E-02  1.56040213E+01
  18   18   3      Co   27  --   6.83854038E+01  2.41739340E+01  1.64136859E-02  1.56040213E+01
  19   19   3      Co   27  --   6.83854038E+01  2.41739340E+01  1.64136859E-02  1.56040213E+01
  20   20   3      Co   27  --   6.83854038E+01  2.41739340E+01  1.64136859E-02  1.56040213E+01
  21   21   4      Cu   29  --   1.15596520E+02  2.69795373E+01 -1.10775124E-01  1.04378750E+01
  22   22   4      Cu   29  --   1.15596520E+02  2.69795373E+01 -1.10775124E-01  1.04378750E+01
  23   23   4      Cu   29  --   1.15596520E+02  2.69795373E+01 -1.10775124E-01  1.04378750E+01
  24   24   4      Cu   29  --   1.15596520E+02  2.69795373E+01 -1.10775124E-01  1.04378750E+01
  25   25   5      Cu   29  --   9.82015650E+01  2.75248972E+01  1.60618107E-02  1.04675369E+01
  26   26   5      Cu   29  --   9.82015650E+01  2.75248972E+01  1.60618107E-02  1.04675369E+01
  27   27   5      Cu   29  --   9.82015650E+01  2.75248972E+01  1.60618107E-02  1.04675369E+01
  28   28   5      Cu   29  --   9.82015650E+01  2.75248972E+01  1.60618107E-02  1.04675369E+01
  29   29   5      Cu   29  --   9.82015650E+01  2.75248972E+01  1.60618107E-02  1.04675369E+01
  30   30   5      Cu   29  --   9.82015650E+01  2.75248972E+01  1.60618107E-02  1.04675369E+01
  31   31   5      Cu   29  --   9.82015650E+01  2.75248972E+01  1.60618107E-02  1.04675369E+01
  32   32   5      Cu   29  --   9.82015650E+01  2.75248972E+01  1.60618107E-02  1.04675369E+01
  33   33   6      Sr   38  --   1.12100275E+02  3.49561363E+01 -1.05259385E-01  8.39005383E+00
  34   34   6      Sr   38  --   1.12100275E+02  3.49561363E+01 -1.05259385E-01  8.39005383E+00
  35   35   6      Sr   38  --   1.12100275E+02  3.49561363E+01 -1.05259385E-01  8.39005383E+00
  36   36   6      Sr   38  --   1.12100275E+02  3.49561363E+01 -1.05259385E-01  8.39005383E+00
------------------------------------------------------------------------------------------------
  Sum                            3.35287315E+03  7.11409003E+02 -2.25732211E-11  3.36000000E+02
```

critic2 took 3.7 s, reading the grids included, with 16 threads (AMD EPYC).

The error bar is the size of the change in each element's mean. It covers the settings, but neither the functional nor the choice of how to divide space.

| Element | First run (e) | Lighter settings (e) | ± |
| --- | --- | --- | --- |
| Sr | +1.609 | +1.610 | 0.001 |
| Co | +1.402 | +1.396 | 0.006 |
| Cu | +0.543 | +0.542 | 0.001 |
| O | -1.160 | -1.158 | 0.002 |

Hirshfeld's rule divides space otherwise. It shares the density at each point among the atoms in proportion to their free, neutral densities, and usually gives smaller charges. Here it was applied to the smooth valence density of the first run.

```
* Integrated atomic properties
# Integrable properties 1 to 4
# Id   cp   ncp   Name  Z   mult     Volume            Pop             Lap          electrons
  1    1    1      O    8   --   5.26873559E+01  8.30230903E+00 -1.80881831E+00  6.31059683E+00
  2    2    1      O    8   --   5.26873559E+01  8.30230903E+00 -1.80881831E+00  6.31059683E+00
  3    3    1      O    8   --   5.26873559E+01  8.30230903E+00 -1.80881831E+00  6.31059683E+00
  4    4    1      O    8   --   5.26873559E+01  8.30230903E+00 -1.80881831E+00  6.31059683E+00
  5    5    2      O    8   --   5.55049332E+01  8.33914159E+00 -1.99367705E+00  6.34827448E+00
  6    6    2      O    8   --   5.55049332E+01  8.33914159E+00 -1.99367705E+00  6.34827448E+00
  7    7    2      O    8   --   5.55049332E+01  8.33914159E+00 -1.99367705E+00  6.34827448E+00
  8    8    2      O    8   --   5.55049332E+01  8.33914159E+00 -1.99367705E+00  6.34827448E+00
  9    9    1      O    8   --   5.26873559E+01  8.30230903E+00 -1.80881831E+00  6.31059683E+00
  10   10   1      O    8   --   5.26873559E+01  8.30230903E+00 -1.80881831E+00  6.31059683E+00
  11   11   1      O    8   --   5.26873559E+01  8.30230903E+00 -1.80881831E+00  6.31059683E+00
  12   12   1      O    8   --   5.26873559E+01  8.30230903E+00 -1.80881831E+00  6.31059683E+00
  13   13   2      O    8   --   5.55049332E+01  8.33914159E+00 -1.99367705E+00  6.34827448E+00
  14   14   2      O    8   --   5.55049332E+01  8.33914159E+00 -1.99367705E+00  6.34827448E+00
  15   15   2      O    8   --   5.55049332E+01  8.33914159E+00 -1.99367705E+00  6.34827448E+00
  16   16   2      O    8   --   5.55049332E+01  8.33914159E+00 -1.99367705E+00  6.34827448E+00
  17   17   3      Co   27  --   1.06843071E+02  2.66260081E+01  2.36162129E+00  1.67043730E+01
  18   18   3      Co   27  --   1.06843071E+02  2.66260081E+01  2.36162129E+00  1.67043730E+01
  19   19   3      Co   27  --   1.06843071E+02  2.66260081E+01  2.36162129E+00  1.67043730E+01
  20   20   3      Co   27  --   1.06843071E+02  2.66260081E+01  2.36162129E+00  1.67043730E+01
  21   21   4      Cu   29  --   1.14761002E+02  2.85015624E+01  3.03874228E-01  1.07260973E+01
  22   22   4      Cu   29  --   1.14761002E+02  2.85015624E+01  3.03874228E-01  1.07260973E+01
  23   23   4      Cu   29  --   1.14761002E+02  2.85015624E+01  3.03874228E-01  1.07260973E+01
  24   24   4      Cu   29  --   1.14761002E+02  2.85015624E+01  3.03874228E-01  1.07260973E+01
  25   25   5      Cu   29  --   1.02860117E+02  2.79943698E+01  2.71428659E-01  1.07592437E+01
  26   26   5      Cu   29  --   1.02860117E+02  2.79943698E+01  2.71428659E-01  1.07592437E+01
  27   27   5      Cu   29  --   1.02860117E+02  2.79943698E+01  2.71428659E-01  1.07592437E+01
  28   28   5      Cu   29  --   1.02860117E+02  2.79943698E+01  2.71428659E-01  1.07592437E+01
  29   29   5      Cu   29  --   1.02860117E+02  2.79943698E+01  2.71428659E-01  1.07592437E+01
  30   30   5      Cu   29  --   1.02860117E+02  2.79943698E+01  2.71428659E-01  1.07592437E+01
  31   31   5      Cu   29  --   1.02860117E+02  2.79943698E+01  2.71428659E-01  1.07592437E+01
  32   32   5      Cu   29  --   1.02860117E+02  2.79943698E+01  2.71428659E-01  1.07592437E+01
  33   33   6      Sr   38  --   1.94509403E+02  3.89728791E+01  4.39663787E+00  9.73330112E+00
  34   34   6      Sr   38  --   1.94509403E+02  3.89728791E+01  4.39663787E+00  9.73330112E+00
  35   35   6      Sr   38  --   1.94509403E+02  3.89728791E+01  4.39663787E+00  9.73330112E+00
  36   36   6      Sr   38  --   1.94509403E+02  3.89728791E+01  4.39663787E+00  9.73330112E+00
------------------------------------------------------------------------------------------------
  Sum                            3.35287315E+03  7.33488362E+02 -1.79564807E-10  3.36000006E+02
```

critic2 took 17.5 s, reading the grids included, with 16 threads (Intel(R) Xeon(R) Processor).

| Element | Valence | Mean N | Hirshfeld charge (e) | Bader charge (e) |
| --- | --- | --- | --- | --- |
| Sr | 10 | 9.733 | +0.267 | +1.609 |
| Co | 17 | 16.704 | +0.296 | +1.402 |
| Cu | 11 | 10.748 | +0.252 | +0.543 |
| O | 6 | 6.329 | -0.329 | -1.160 |

The nominal charges are oxidation states that were assumed with the composition, and not calculated, so they need not be this structure's. Against them the mean Bader charges are Sr +1.61 for +2 (80%), Co +1.40 for +3 (47%), Cu +0.54 for +1 (54%) and O -1.16 for -2 (58%).

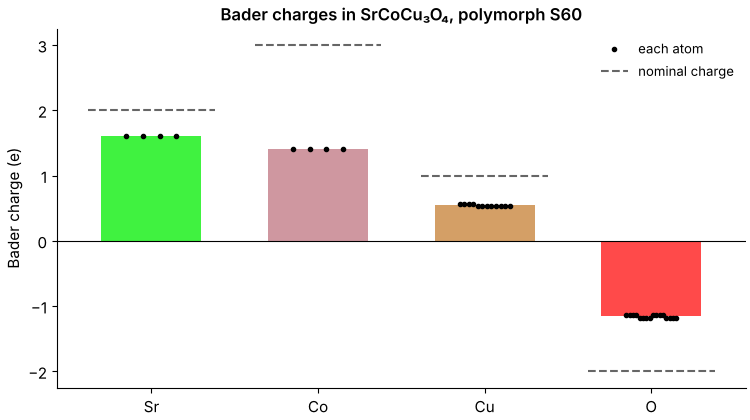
The Bader charge of each atom (dots) and each element's mean (bars), with the assumed nominal charges (dashed).

Neighbours are pairs with no third atom in the sphere that they span, and within 1.2 times either atom's nearest distance, with each distance scaled by the two covalent radii. A contact with under a fifth of the density of the densest one between the same elements is left out, as is one whose line dips twice. Along each pair's straight line the density of all electrons was interpolated, and its least value found. That lies close to the bond critical point of an unbent bond. It is low where closed shells touch, and higher where electrons are shared. Its place divides the distance into two radii.

| Pair | Distance (Å) | In the cell | Least density (e/Å³) | First radius (Å) | Second radius (Å) |
| --- | --- | --- | --- | --- | --- |
| Cu2–O2 | 1.816 | 8 | 0.868 | 0.89 | 0.93 |
| Cu1–O1 | 1.820 | 8 | 0.855 | 0.89 | 0.93 |
| Cu2–O1 | 1.857 | 8 | 0.788 | 0.91 | 0.95 |
| Co–O2 | 1.831 | 8 | 0.893 | 0.90 | 0.93 |
| Co–O1 | 1.883 | 8 | 0.765 | 0.92 | 0.96 |
| Sr–O2 | 2.440 | 8 | 0.275 | 1.27 | 1.17 |
| Sr–O1 | 2.481 | 8 | 0.254 | 1.29 | 1.19 |
| Sr–O2 | 2.486 | 8 | 0.258 | 1.29 | 1.19 |
| Cu2–Cu2 | 2.671 | 4 | 0.207 | 1.34 | 1.34 |
| Cu2–Cu2 | 2.738 | 4 | 0.186 | 1.37 | 1.37 |
| Sr–Cu1 | 3.240 | 4 | 0.068 | 1.62 | 1.62 |

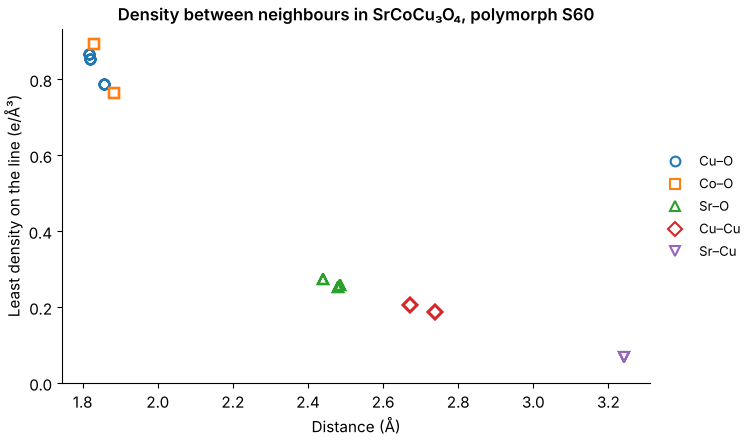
The least electron density on the straight line between each pair of neighbours, against their distance.

This is the density in e/Å³ along the densest contact of each pair of elements, against the share of the way from the first atom to the second.

| Share | Cu–O, 1.82 Å | Co–O, 1.83 Å | Sr–O, 2.44 Å | Cu–Cu, 2.67 Å | Sr–Cu, 3.24 Å |
| --- | --- | --- | --- | --- | --- |
| 0.15 | 42.1 | 30.4 | 18.9 | 18.1 | 5.49 |
| 0.20 | 23.6 | 19.2 | 5.38 | 6.05 | 2.73 |
| 0.25 | 11.1 | 10 | 3.06 | 2.16 | 1.44 |
| 0.30 | 5.04 | 4.85 | 1.93 | 0.923 | 0.676 |
| 0.35 | 2.4 | 2.42 | 1.14 | 0.481 | 0.303 |
| 0.40 | 1.33 | 1.38 | 0.653 | 0.298 | 0.143 |
| 0.45 | 0.944 | 0.979 | 0.391 | 0.226 | 0.0826 |
| 0.50 | 0.871 | 0.894 | 0.285 | 0.207 | 0.0682 |
| 0.55 | 0.993 | 1 | 0.289 | 0.226 | 0.0804 |
| 0.60 | 1.29 | 1.28 | 0.389 | 0.298 | 0.119 |
| 0.65 | 1.78 | 1.77 | 0.613 | 0.481 | 0.198 |
| 0.70 | 2.54 | 2.5 | 1.05 | 0.923 | 0.38 |
| 0.75 | 3.63 | 3.56 | 1.85 | 2.16 | 0.868 |
| 0.80 | 5.05 | 4.96 | 3.22 | 6.05 | 2.49 |
| 0.85 | 6.93 | 6.77 | 5.3 | 18.1 | 8.99 |

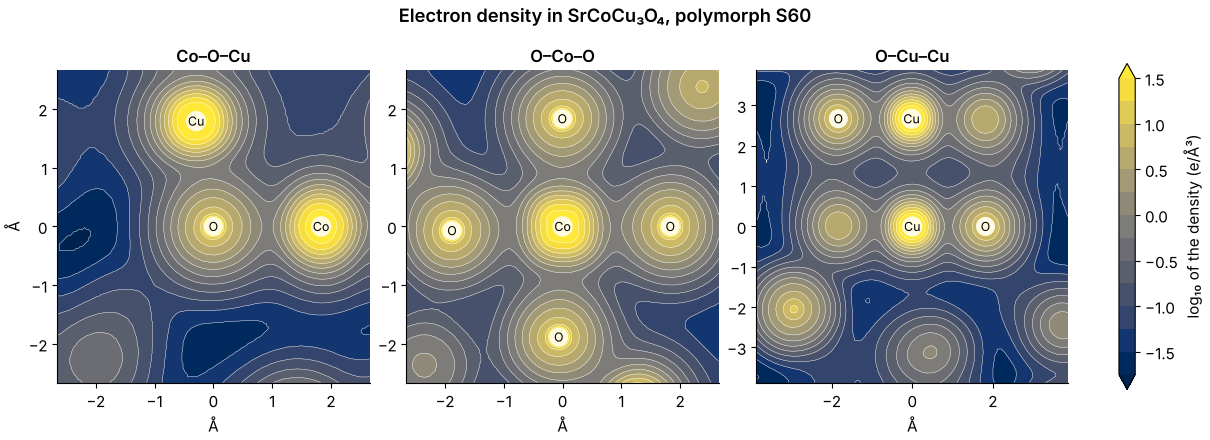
The density of all electrons in planes through Co–O–Cu, O–Co–O and O–Cu–Cu, with contours a quarter of a decade apart. Atoms within 0.35 Å of a plane are labelled.

The electron localisation function, ELF, is near 1 where electrons pair, 0.5 in a uniform gas, and near 0 between closed shells. It was found from the smooth valence orbitals, as the mean of the two spins', on a grid of 40×48×64 points, so it is only qualitative near a nucleus, and means nothing inside the cores. These are its values along the same lines.

| Share | Cu–O | Co–O | Sr–O | Cu–Cu | Sr–Cu |
| --- | --- | --- | --- | --- | --- |
| 0.25 | 0.02 | 0.55 | 0.87 | 0.23 | 0.88 |
| 0.30 | 0.06 | 0.41 | 0.87 | 0.25 | 0.81 |
| 0.35 | 0.10 | 0.27 | 0.81 | 0.22 | 0.56 |
| 0.40 | 0.14 | 0.17 | 0.58 | 0.21 | 0.19 |
| 0.45 | 0.17 | 0.15 | 0.24 | 0.19 | 0.04 |
| 0.50 | 0.28 | 0.26 | 0.09 | 0.18 | 0.04 |
| 0.55 | 0.51 | 0.49 | 0.13 | 0.19 | 0.10 |
| 0.60 | 0.73 | 0.71 | 0.36 | 0.21 | 0.20 |
| 0.65 | 0.82 | 0.81 | 0.67 | 0.22 | 0.25 |
| 0.70 | 0.82 | 0.81 | 0.82 | 0.25 | 0.24 |
| 0.75 | 0.78 | 0.77 | 0.86 | 0.23 | 0.26 |

| Pair | Mean ELF where the density is least |
| --- | --- |
| Cu–O | 0.25 |
| Co–O | 0.21 |
| Sr–O | 0.09 |
| Cu–Cu | 0.18 |
| Sr–Cu | 0.04 |

Its maxima above 0.6 that lie over 0.45 Å from every nucleus mark bonding pairs, lone pairs, or the closed outer shell of an anion or a cation. One this close to a heavy atom can lie inside its core. In a void with almost no density the function is unreliable. Those over 0.5 Å beyond the nearest atom's covalent radius aren't listed. This is the highest beside each site.

| Nearest site | ELF | Fractional position | Distance (Å) | Next nearest | Its distance (Å) |
| --- | --- | --- | --- | --- | --- |
| Sr | 0.90 | 0.250 0.542 0.969 | 0.74 | O2 | 2.19 |
| O1 | 0.88 | 0.600 0.542 0.250 | 0.59 | Sr | 1.90 |
| O2 | 0.88 | 0.075 0.146 0.484 | 0.61 | Sr | 1.89 |

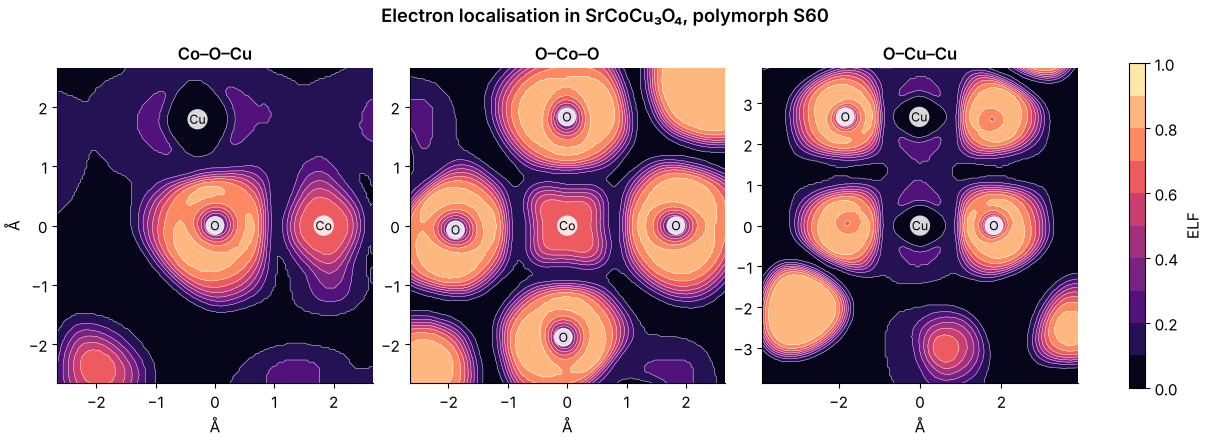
The electron localisation function of the valence electrons in planes through Co–O–Cu, O–Co–O and O–Cu–Cu. Atoms within 0.35 Å of a plane are labelled, and values inside their cores mean nothing. Any specks or ragged edges where the density is low are numerical noise.

VASP averages an electron's electrostatic energy in the smooth density over a small sphere round each nucleus. Between atoms of one element, a lower energy tends to bind the core electrons more tightly. It isn't a core level, which also feels exchange and correlation, and the true shape of the atom's own shells inside its sphere. So calculated core levels can split by more or less. These are VASP's values in eV, with the atoms in order of atomic number.

```
 average (electrostatic) potential at core
       1-120.8986       2-120.8986       3-120.8986       4-120.8986       5-120.1690
       6-120.1690       7-120.1690       8-120.1690       9-120.8986      10-120.8986
      11-120.8986      12-120.8986      13-120.1690      14-120.1690      15-120.1690
      16-120.1690      17 -93.6593      18 -93.6593      19 -93.6593      20 -93.6593
      21 -60.6588      22 -60.6588      23 -60.6588      24 -60.6588      25 -60.7379
      26 -60.7379      27 -60.7379      28 -60.7379      29 -60.7379      30 -60.7379
      31 -60.7379      32 -60.7379      33 -60.1387      34 -60.1387      35 -60.1387
      36 -60.1387
```

| Site | Energy at the core (eV) | Below the element's mean (eV) | Madelung potential of the Bader charges (V) | Of the nominal charges (V) |
| --- | --- | --- | --- | --- |
| Sr | -60.139 | 0.00 | -15.23 | -21.78 |
| Co | -93.659 | 0.00 | -17.32 | -33.35 |
| Cu1 | -60.659 | -0.05 | -7.82 | -13.52 |
| Cu2 | -60.738 | +0.03 | -6.68 | -10.88 |
| O1 | -120.899 | +0.36 | +12.48 | +22.87 |
| O2 | -120.169 | -0.36 | +13.03 | +22.25 |

The Madelung potentials are Ewald sums over point charges at the other nuclei. A higher one binds electrons more tightly, but it leaves out the atom's own charge and the shapes of its neighbours, so it need not follow small shifts. Their energy, E = ½ Σ qV, is -6.64 eV per atom with the Bader charges and -19.96 with the nominal ones.

## Thermal expansion and heat capacity of polymorph S60

The phonons here are calculated in the learned interatomic potential that was used for the structure search.

A harmonic crystal doesn't expand. A real one does because its frequencies change with strain, so that straining it can lower the phonons' free energy at the cost of some elastic energy. Two routes are taken. The first expands to first order about the static structure, which gives every direction. The second finds the least of the free energy over several volumes, which also gives the bulk modulus against temperature, but it keeps the static shape of the cell at each volume. Neither includes the change of frequency that the phonons' own amplitudes bring.

### Polymorph S60

The structure (Pnma, 36 atoms) was taken from DFT and relaxed again in the learned potential, since phonons need a structure at rest in the forces that are used. Its volume went from 13.801 to 14.077 Å³ per atom, a change of 2.0%, and the furthest that an atom moved within the cell was 0.048 Å. The conventional cell is then a = 10.565, b = 6.203 and c = 7.733 Å, with α = 90.0°, β = 90.0° and γ = 90.0°.

The force constants come from moving each of the 36 atoms of the primitive cell by ±0.02 Å along three axes, in a supercell of 2916 atoms whose shortest repeat is 36.5 Å. On a mesh of 10×8×6 wave vectors, which avoids Γ, the frequencies reach 20.96 THz and average 9.25 THz. The lowest is 0.24 THz, so none is imaginary.

The mesh's modes are spread as follows, per atom of the crystal. Each mode is divided among the elements by their shares of its kinetic energy.

| Frequency (THz) | All | O | Co | Cu | Sr |
| --- | --- | --- | --- | --- | --- |
| 0.00 to 0.70 | 0.0065 | 0.0010 | 0.0009 | 0.0031 | 0.0014 |
| 0.70 to 1.40 | 0.0535 | 0.0086 | 0.0072 | 0.0265 | 0.0113 |
| 1.40 to 2.10 | 0.1492 | 0.0228 | 0.0136 | 0.0911 | 0.0217 |
| 2.10 to 2.79 | 0.1453 | 0.0212 | 0.0136 | 0.0940 | 0.0165 |
| 2.79 to 3.49 | 0.2741 | 0.0208 | 0.0132 | 0.2136 | 0.0265 |
| 3.49 to 4.19 | 0.3211 | 0.0180 | 0.0115 | 0.2243 | 0.0673 |
| 4.19 to 4.89 | 0.1664 | 0.0087 | 0.0115 | 0.0702 | 0.0759 |
| 4.89 to 5.59 | 0.2052 | 0.0162 | 0.0601 | 0.0836 | 0.0453 |
| 5.59 to 6.29 | 0.1233 | 0.0166 | 0.0433 | 0.0434 | 0.0199 |
| 6.29 to 6.99 | 0.1000 | 0.0245 | 0.0332 | 0.0164 | 0.0259 |
| 6.99 to 7.69 | 0.1089 | 0.0449 | 0.0242 | 0.0265 | 0.0133 |
| 7.69 to 8.38 | 0.0133 | 0.0058 | 0.0029 | 0.0022 | 0.0025 |
| 9.08 to 9.78 | 0.0329 | 0.0257 | 0.0050 | 0.0015 | 0.0006 |
| 9.78 to 10.48 | 0.0764 | 0.0482 | 0.0159 | 0.0115 | 0.0008 |
| 10.48 to 11.18 | 0.0019 | 0.0010 | 0.0005 | 0.0003 | 0.0000 |
| 11.88 to 12.58 | 0.1236 | 0.1158 | 0.0038 | 0.0021 | 0.0020 |
| 12.58 to 13.28 | 0.0986 | 0.0924 | 0.0029 | 0.0025 | 0.0008 |
| 13.28 to 13.97 | 0.0730 | 0.0687 | 0.0016 | 0.0026 | 0.0002 |
| 13.97 to 14.67 | 0.1473 | 0.1360 | 0.0056 | 0.0054 | 0.0004 |
| 14.67 to 15.37 | 0.0907 | 0.0823 | 0.0063 | 0.0017 | 0.0005 |
| 15.37 to 16.07 | 0.0222 | 0.0201 | 0.0013 | 0.0006 | 0.0001 |
| 16.07 to 16.77 | 0.1069 | 0.0880 | 0.0140 | 0.0048 | 0.0001 |
| 16.77 to 17.47 | 0.1810 | 0.1366 | 0.0105 | 0.0339 | 0.0001 |
| 17.47 to 18.17 | 0.1106 | 0.0841 | 0.0097 | 0.0168 | 0.0001 |
| 18.17 to 18.87 | 0.0380 | 0.0302 | 0.0046 | 0.0031 | 0.0000 |
| 18.87 to 19.56 | 0.1106 | 0.0922 | 0.0136 | 0.0047 | 0.0001 |
| 19.56 to 20.26 | 0.0365 | 0.0321 | 0.0017 | 0.0027 | 0.0000 |
| 20.26 to 20.96 | 0.0830 | 0.0708 | 0.0013 | 0.0109 | 0.0000 |

#### Heat capacity and entropy

With x = hν/kT, a mode adds k·x²eˣ/(eˣ − 1)² to the heat capacity, k[x/(eˣ − 1) − ln(1 − e⁻ˣ)] to the entropy, and hν/2 + kT ln(1 − e⁻ˣ) to the free energy. These are averaged over the mesh, and given per atom. The mean square frequency is 123.63 THz², which corresponds to a Debye temperature of (h/k)·√(5⟨ν²⟩/3) = 689 K.

| T (K) | Free energy (meV) | Energy (meV) | Entropy (k) | Cv (k) | Cv (J/(g K)) |
| --- | --- | --- | --- | --- | --- |
| 0 | 57.37 | 57.37 | 0.0000 | 0.0000 | 0.0000 |
| 30 | 57.30 | 57.58 | 0.1073 | 0.2591 | 0.0483 |
| 40 | 57.16 | 57.88 | 0.2068 | 0.4425 | 0.0825 |
| 50 | 56.94 | 58.34 | 0.3250 | 0.6221 | 0.1160 |
| 75 | 55.89 | 60.10 | 0.6510 | 0.9902 | 0.1847 |
| 100 | 54.13 | 62.53 | 0.9747 | 1.2621 | 0.2354 |
| 125 | 51.70 | 65.50 | 1.2809 | 1.4849 | 0.2770 |
| 150 | 48.63 | 68.91 | 1.5692 | 1.6795 | 0.3133 |
| 200 | 40.71 | 76.87 | 2.0984 | 2.0004 | 0.3731 |
| 250 | 30.63 | 86.03 | 2.5718 | 2.2386 | 0.4175 |
| 300 | 18.61 | 96.07 | 2.9960 | 2.4108 | 0.4497 |
| 350 | 4.87 | 106.74 | 3.3775 | 2.5354 | 0.4729 |
| 400 | −10.44 | 117.87 | 3.7223 | 2.6266 | 0.4899 |
| 450 | −27.16 | 129.34 | 4.0358 | 2.6946 | 0.5026 |
| 500 | −45.18 | 141.06 | 4.3225 | 2.7462 | 0.5122 |
| 600 | −84.67 | 165.06 | 4.8300 | 2.8177 | 0.5256 |
| 700 | −128.22 | 189.55 | 5.2681 | 2.8632 | 0.5341 |
| 800 | −175.31 | 214.37 | 5.6525 | 2.8938 | 0.5398 |
| 900 | −225.52 | 239.40 | 5.9947 | 2.9153 | 0.5438 |
| 1000 | −278.53 | 264.59 | 6.3027 | 2.9309 | 0.5467 |

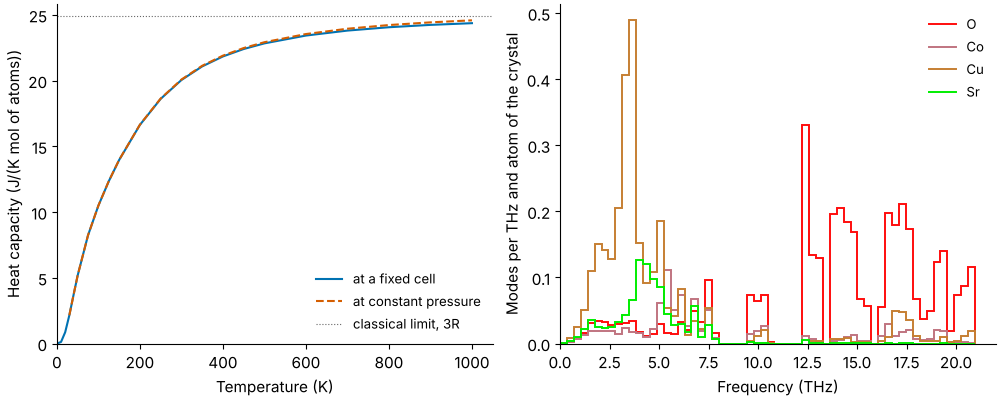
The lattice's heat capacity in S60 (left), and the density of the phonons from which it comes, divided among the elements by their shares of each mode's kinetic energy (right).

#### Stiffness

The cell was strained by ±0.6% in each of the six Voigt directions, with shears as engineering strains, and its atoms were relaxed each time. x, y and z are the Cartesian axes in which the conventional cell's unit vectors are a = (1.000, 0.000, 0.000), b = (0.000, 1.000, 0.000), c = (0.000, 0.000, 1.000). Stresses are in GPa, and positive in tension.

| Strain | xx | yy | zz | yz | xz | xy | Energy (meV/atom) | Largest shift (Å) |
| --- | --- | --- | --- | --- | --- | --- | --- | --- |
| +xx | 0.498 | 0.329 | 0.314 | 0.000 | 0.000 | 0.000 | 0.129 | 0.011 |
| −xx | −0.495 | −0.342 | −0.320 | 0.000 | 0.000 | 0.000 | 0.132 | 0.011 |
| +yy | 0.324 | 1.371 | 0.290 | 0.000 | 0.000 | 0.000 | 0.363 | 0.010 |
| −yy | −0.347 | −1.425 | −0.307 | 0.000 | 0.000 | 0.000 | 0.375 | 0.010 |
| +zz | 0.315 | 0.293 | 0.529 | 0.000 | 0.000 | 0.000 | 0.137 | 0.017 |
| −zz | −0.323 | −0.310 | −0.531 | 0.000 | 0.000 | 0.000 | 0.141 | 0.017 |
| +yz | −0.003 | −0.001 | −0.004 | 0.104 | 0.000 | 0.000 | 0.029 | 0.009 |
| −yz | −0.003 | −0.001 | −0.004 | −0.104 | 0.000 | 0.000 | 0.029 | 0.009 |
| +xz | −0.002 | −0.001 | −0.002 | 0.000 | 0.070 | 0.000 | 0.017 | 0.013 |
| −xz | −0.002 | −0.001 | −0.002 | 0.000 | −0.070 | 0.000 | 0.017 | 0.013 |
| +xy | −0.003 | −0.002 | −0.004 | 0.000 | 0.000 | 0.118 | 0.032 | 0.005 |
| −xy | −0.003 | −0.002 | −0.004 | 0.000 | 0.000 | −0.118 | 0.032 | 0.005 |

Each column of the stiffness is the difference between two such stresses over 0.012. So C₁₁ = (0.498 − (−0.495))/0.012 = 82.7 GPa. Making the matrix symmetric and giving it the relaxed structure's symmetry changes no entry by more than 0.3 GPa.

| C (GPa) | xx | yy | zz | yz | xz | xy |
| --- | --- | --- | --- | --- | --- | --- |
| xx | 82.7 | 55.9 | 53.0 | 0.0 | 0.0 | 0.0 |
| yy | 55.9 | 233.0 | 50.0 | 0.0 | 0.0 | 0.0 |
| zz | 53.0 | 50.0 | 88.3 | 0.0 | 0.0 | 0.0 |
| yz | 0.0 | 0.0 | 0.0 | 17.4 | 0.0 | 0.0 |
| xz | 0.0 | 0.0 | 0.0 | 0.0 | 11.7 | 0.0 |
| xy | 0.0 | 0.0 | 0.0 | 0.0 | 0.0 | 19.6 |

Its least eigenvalue is 11.7 GPa, so it resists every strain. Its inverse is the compliance S, and one over the sum of S's upper left nine entries is the static bulk modulus under even pressure, 67.8 GPa.

#### Grüneisen parameters

The force constants were calculated again in each of the twelve strained cells. A mode with eigenvector e and angular frequency ω then has γᵢ = −⟨e|∂D/∂εᵢ|e⟩/(2ω²) = −∂ln ω/∂εᵢ, where D is the dynamical matrix, and its volume parameter is the mean of γ along x, y and z. The optical modes at Γ are these. Each tensor is given the relaxed structure's symmetry, since a supercell can have less. Modes within 0.005 THz share their mean. No separate long-range electric term is added to the phonons, so the splitting of longitudinal from transverse optical modes is missing at Γ and rough near it.

| Mode | THz | Mostly | γ xx | γ yy | γ zz | γ volume |
| --- | --- | --- | --- | --- | --- | --- |
| 4 | 0.98 | Cu 56% | −9.65 | −2.85 | −11.06 | −7.85 |
| 5 | 1.57 | Cu 40% | −0.44 | −1.72 | 0.18 | −0.66 |
| 6 | 1.73 | Cu 63% | −3.85 | −0.23 | −2.46 | −2.18 |
| 7 | 1.74 | Cu 62% | −1.08 | −3.58 | 1.53 | −1.05 |
| 8 | 1.79 | Cu 65% | −0.40 | −3.70 | 0.82 | −1.10 |
| 9 | 1.89 | Cu 62% | −0.88 | −1.43 | −1.93 | −1.41 |
| 10 | 2.14 | Cu 82% | −1.91 | 1.52 | −0.54 | −0.31 |
| 11 | 2.14 | Cu 79% | −1.91 | 1.52 | −0.54 | −0.31 |
| 12 | 2.39 | Cu 48% | −1.14 | −0.85 | 0.01 | −0.66 |
| 13 | 2.71 | Cu 74% | −2.14 | 0.72 | −0.76 | −0.73 |
| 14 | 2.90 | Cu 76% | 0.23 | −0.35 | 0.32 | 0.07 |
| 15 | 2.94 | Cu 87% | −1.72 | 1.80 | −2.43 | −0.78 |
| 16 | 3.16 | Cu 85% | −0.34 | 1.85 | −1.16 | 0.12 |
| 17 | 3.19 | Cu 74% | −0.53 | −0.33 | 0.68 | −0.06 |
| 18 | 3.23 | Cu 81% | −0.11 | −0.92 | 0.75 | −0.10 |
| 19 | 3.26 | Cu 66% | 0.48 | −2.22 | 0.24 | −0.50 |
| 20 | 3.37 | Cu 57% | 0.06 | −0.45 | 0.43 | 0.01 |
| 21 | 3.40 | Cu 54% | −0.35 | −0.42 | 0.51 | −0.09 |
| 22 | 3.40 | Cu 96% | −0.35 | −0.42 | 0.51 | −0.09 |
| 23 | 3.43 | Cu 98% | −0.43 | 0.43 | 1.30 | 0.43 |
| 24 | 3.53 | Cu 82% | 0.02 | −0.68 | −0.43 | −0.37 |
| 25 | 3.57 | Cu 72% | −0.45 | 0.31 | 0.33 | 0.06 |
| 26 | 3.58 | Cu 83% | −0.45 | 0.33 | −0.13 | −0.09 |
| 27 | 3.58 | Cu 91% | −0.45 | 0.33 | −0.13 | −0.09 |
| 28 | 3.60 | Cu 57% | −0.86 | −0.55 | −0.73 | −0.71 |
| 29 | 3.67 | Cu 91% | −0.48 | −0.47 | 1.04 | 0.03 |
| 30 | 3.72 | Cu 91% | −0.20 | 2.14 | −0.11 | 0.61 |
| 31 | 3.81 | Cu 88% | −0.26 | −0.15 | 0.98 | 0.19 |
| 32 | 3.87 | Sr 49% | 0.52 | 0.02 | 0.80 | 0.45 |
| 33 | 4.09 | Cu 57% | 0.33 | 1.03 | 0.14 | 0.50 |
| 34 | 4.13 | Sr 47% | −0.15 | 0.39 | 0.73 | 0.32 |
| 35 | 4.30 | Sr 59% | 0.31 | 0.80 | 1.17 | 0.76 |
| 36 | 4.39 | Sr 54% | 0.44 | 0.80 | 1.02 | 0.75 |
| 37 | 4.46 | Cu 45% | 1.13 | 0.48 | 0.26 | 0.62 |
| 38 | 4.48 | Sr 79% | 0.96 | 1.51 | 1.12 | 1.20 |
| 39 | 4.59 | Cu 67% | 0.08 | 1.02 | 0.63 | 0.58 |
| 40 | 4.80 | Sr 63% | 0.35 | 1.18 | 0.71 | 0.75 |
| 41 | 4.81 | Cu 65% | −0.58 | 0.67 | −0.08 | 0.00 |
| 42 | 4.89 | Cu 74% | 0.11 | −0.16 | 0.15 | 0.03 |
| 43 | 4.95 | Cu 75% | −0.24 | 0.30 | 0.25 | 0.10 |
| 44 | 4.96 | Cu 67% | 0.33 | −0.02 | 0.23 | 0.18 |
| 45 | 5.07 | Cu 63% | 0.01 | 0.43 | 0.49 | 0.31 |
| 46 | 5.12 | Sr 61% | 1.86 | 1.53 | 1.70 | 1.70 |
| 47 | 5.13 | Sr 39% | 0.63 | 1.13 | 0.53 | 0.76 |
| 48 | 5.23 | Co 88% | −0.31 | −0.23 | 0.08 | −0.15 |
| 49 | 5.28 | Co 73% | −0.08 | 0.19 | 0.25 | 0.12 |
| 50 | 5.95 | Sr 66% | 2.50 | 2.01 | 2.08 | 2.20 |
| 51 | 6.15 | Co 49% | −0.25 | −0.03 | 0.13 | −0.05 |
| 52 | 6.18 | Co 40% | 0.21 | 0.32 | 0.52 | 0.35 |
| 53 | 6.46 | Co 43% | 1.23 | 1.03 | 1.05 | 1.10 |
| 54 | 6.74 | Co 41% | 0.98 | 1.09 | 0.90 | 0.99 |
| 55 | 6.78 | Co 43% | 1.30 | 0.88 | 0.91 | 1.03 |
| 56 | 6.82 | Sr 38% | 1.55 | 1.85 | 1.55 | 1.65 |
| 57 | 7.10 | O 62% | 1.45 | 0.86 | 1.39 | 1.23 |
| 58 | 7.32 | O 62% | 1.84 | 1.15 | 1.63 | 1.54 |
| 59 | 7.39 | O 50% | 1.60 | 1.48 | 1.85 | 1.65 |
| 60 | 7.84 | O 43% | 1.99 | 1.78 | 2.10 | 1.96 |
| 61 | 10.31 | O 66% | 0.64 | 0.64 | 0.84 | 0.71 |
| 62 | 10.37 | O 62% | 0.66 | 0.94 | 0.76 | 0.79 |
| 63 | 10.41 | O 54% | 0.67 | 1.27 | 0.62 | 0.85 |
| 64 | 10.52 | O 53% | 0.61 | 1.16 | 0.68 | 0.82 |
| 65 | 12.34 | O 92% | 0.97 | 1.01 | 0.68 | 0.89 |
| 66 | 12.35 | O 90% | 0.97 | 1.01 | 0.68 | 0.89 |
| 67 | 12.36 | O 90% | 0.79 | 0.86 | 1.10 | 0.92 |
| 68 | 12.40 | O 95% | 1.23 | 1.09 | 0.37 | 0.89 |
| 69 | 12.43 | O 95% | 1.07 | 0.96 | 0.33 | 0.79 |
| 70 | 12.58 | O 96% | 1.15 | 1.01 | 0.60 | 0.92 |
| 71 | 12.78 | O 95% | 0.76 | 0.94 | 1.30 | 1.00 |
| 72 | 12.84 | O 92% | 0.72 | 0.87 | 1.05 | 0.88 |
| 73 | 13.63 | O 94% | 0.70 | 0.00 | 0.81 | 0.50 |
| 74 | 13.71 | O 95% | 0.69 | −0.28 | 1.01 | 0.47 |
| 75 | 13.86 | O 96% | 0.85 | −0.11 | 0.84 | 0.53 |
| 76 | 14.05 | O 95% | 0.73 | −0.39 | 0.90 | 0.42 |
| 77 | 14.08 | O 96% | 0.61 | 0.21 | −0.32 | 0.17 |
| 78 | 14.40 | O 93% | 0.69 | 0.62 | −0.25 | 0.36 |
| 79 | 14.40 | O 92% | 0.69 | 0.62 | −0.25 | 0.36 |
| 80 | 14.72 | O 90% | 0.76 | 0.77 | −0.07 | 0.49 |
| 81 | 15.04 | O 92% | 0.78 | 1.43 | 1.01 | 1.07 |
| 82 | 15.08 | O 95% | 0.76 | 1.12 | 1.29 | 1.06 |
| 83 | 15.54 | O 94% | 0.65 | 0.64 | 1.03 | 0.77 |
| 84 | 15.56 | O 84% | 0.59 | 0.81 | 0.99 | 0.80 |
| 85 | 16.31 | O 77% | 0.97 | 1.30 | 1.01 | 1.09 |
| 86 | 16.36 | O 76% | 0.89 | 1.23 | 1.19 | 1.10 |
| 87 | 16.72 | O 72% | 0.75 | 0.93 | 1.17 | 0.95 |
| 88 | 16.86 | O 74% | 0.83 | 1.04 | 1.08 | 0.99 |
| 89 | 17.01 | O 71% | 0.71 | 0.56 | 0.61 | 0.63 |
| 90 | 17.08 | O 71% | 0.66 | 0.40 | 0.77 | 0.61 |
| 91 | 17.09 | O 79% | 0.62 | 0.67 | 1.15 | 0.81 |
| 92 | 17.12 | O 77% | 0.66 | 0.68 | 0.55 | 0.63 |
| 93 | 17.14 | O 75% | 0.63 | 0.59 | 0.65 | 0.62 |
| 94 | 17.17 | O 79% | 0.68 | 0.67 | 1.18 | 0.84 |
| 95 | 17.55 | O 76% | 0.86 | 0.96 | 0.46 | 0.76 |
| 96 | 17.61 | O 75% | 0.71 | 0.70 | 0.42 | 0.61 |
| 97 | 17.63 | O 75% | 0.65 | 0.86 | 1.02 | 0.85 |
| 98 | 18.18 | O 76% | 0.50 | 0.61 | 1.01 | 0.71 |
| 99 | 18.38 | O 84% | 0.79 | 0.96 | 0.43 | 0.73 |
| 100 | 18.97 | O 81% | 0.75 | 1.18 | 0.40 | 0.78 |
| 101 | 19.59 | O 77% | 0.49 | 3.57 | 0.42 | 1.49 |
| 102 | 19.59 | O 77% | 0.49 | 3.57 | 0.42 | 1.49 |
| 103 | 19.61 | O 77% | 0.53 | 3.56 | 0.44 | 1.51 |
| 104 | 19.70 | O 76% | 0.51 | 3.46 | 0.43 | 1.47 |
| 105 | 19.84 | O 96% | 0.35 | 3.57 | 0.29 | 1.40 |
| 106 | 19.90 | O 97% | 0.34 | 3.51 | 0.27 | 1.37 |
| 107 | 19.92 | O 93% | 0.40 | 3.40 | 0.31 | 1.37 |
| 108 | 19.95 | O 95% | 0.37 | 3.55 | 0.30 | 1.41 |

Over the whole mesh, with the branches numbered by frequency at each wave vector:

| Branch | Range (THz) | Mean γ | Its standard deviation | Heat capacity at 300 K (k) | Mostly |
| --- | --- | --- | --- | --- | --- |
| 1 | 0.24 to 1.51 | −3.51 | 1.09 | 0.997 | Cu 47% |
| 2 | 0.37 to 1.57 | −2.86 | 1.31 | 0.997 | Cu 49% |
| 3 | 0.63 to 1.68 | −2.84 | 1.41 | 0.996 | Cu 55% |
| 4 | 1.00 to 1.76 | −2.30 | 1.06 | 0.995 | Cu 57% |
| 5 | 1.36 to 1.97 | −1.72 | 0.52 | 0.994 | Cu 60% |
| 6 | 1.52 to 2.01 | −1.49 | 0.42 | 0.993 | Cu 63% |
| 7 | 1.69 to 2.26 | −1.13 | 0.48 | 0.991 | Cu 66% |
| 8 | 1.75 to 2.29 | −1.07 | 0.39 | 0.991 | Cu 67% |
| 9 | 1.85 to 2.49 | −0.62 | 0.27 | 0.989 | Cu 68% |
| 10 | 1.92 to 2.50 | −0.43 | 0.24 | 0.988 | Cu 64% |
| 11 | 2.18 to 2.68 | −0.21 | 0.40 | 0.987 | Cu 62% |
| 12 | 2.35 to 2.81 | −0.01 | 0.34 | 0.986 | Cu 64% |
| 13 | 2.46 to 3.02 | −0.03 | 0.30 | 0.984 | Cu 69% |
| 14 | 2.51 to 3.09 | 0.05 | 0.38 | 0.983 | Cu 68% |
| 15 | 2.84 to 3.17 | −0.12 | 0.36 | 0.981 | Cu 74% |
| 16 | 2.86 to 3.19 | −0.06 | 0.35 | 0.980 | Cu 75% |
| 17 | 3.06 to 3.29 | 0.23 | 0.22 | 0.979 | Cu 79% |
| 18 | 3.10 to 3.32 | 0.20 | 0.19 | 0.979 | Cu 81% |
| 19 | 3.16 to 3.39 | 0.13 | 0.25 | 0.978 | Cu 80% |
| 20 | 3.18 to 3.41 | 0.23 | 0.19 | 0.978 | Cu 81% |
| 21 | 3.21 to 3.52 | −0.01 | 0.28 | 0.976 | Cu 80% |
| 22 | 3.23 to 3.54 | 0.05 | 0.20 | 0.975 | Cu 79% |
| 23 | 3.43 to 3.56 | 0.14 | 0.24 | 0.974 | Cu 85% |
| 24 | 3.46 to 3.57 | 0.08 | 0.30 | 0.974 | Cu 85% |
| 25 | 3.52 to 3.62 | 0.04 | 0.29 | 0.973 | Cu 85% |
| 26 | 3.53 to 3.64 | 0.00 | 0.29 | 0.973 | Cu 87% |
| 27 | 3.60 to 3.69 | −0.07 | 0.29 | 0.972 | Cu 85% |
| 28 | 3.61 to 3.70 | −0.01 | 0.27 | 0.972 | Cu 84% |
| 29 | 3.66 to 3.89 | 0.03 | 0.18 | 0.971 | Cu 72% |
| 30 | 3.69 to 3.91 | 0.13 | 0.17 | 0.970 | Cu 70% |
| 31 | 3.72 to 3.99 | 0.23 | 0.25 | 0.969 | Cu 58% |
| 32 | 3.80 to 4.05 | 0.25 | 0.17 | 0.967 | Cu 53% |
| 33 | 3.95 to 4.17 | 0.42 | 0.23 | 0.966 | Cu 47% |
| 34 | 4.01 to 4.19 | 0.51 | 0.20 | 0.965 | Sr 49% |
| 35 | 4.11 to 4.45 | 0.59 | 0.12 | 0.962 | Sr 50% |
| 36 | 4.15 to 4.46 | 0.60 | 0.09 | 0.961 | Sr 47% |
| 37 | 4.29 to 4.73 | 0.83 | 0.16 | 0.958 | Sr 58% |
| 38 | 4.39 to 4.74 | 0.74 | 0.17 | 0.957 | Sr 58% |
| 39 | 4.56 to 4.90 | 0.35 | 0.23 | 0.954 | Cu 54% |
| 40 | 4.59 to 4.96 | 0.50 | 0.19 | 0.952 | Cu 47% |
| 41 | 4.80 to 5.07 | 0.28 | 0.26 | 0.949 | Cu 63% |
| 42 | 4.86 to 5.11 | 0.33 | 0.19 | 0.949 | Cu 60% |
| 43 | 4.89 to 5.20 | 0.57 | 0.27 | 0.947 | Cu 50% |
| 44 | 4.95 to 5.37 | 0.75 | 0.40 | 0.946 | Cu 42% |
| 45 | 5.01 to 5.63 | 0.15 | 0.29 | 0.942 | Co 49% |
| 46 | 5.08 to 5.66 | 0.17 | 0.31 | 0.941 | Co 51% |
| 47 | 5.18 to 5.70 | 0.32 | 0.32 | 0.939 | Co 54% |
| 48 | 5.24 to 5.74 | 0.33 | 0.29 | 0.938 | Co 52% |
| 49 | 5.29 to 6.19 | 0.87 | 0.34 | 0.933 | Cu 36% |
| 50 | 5.41 to 6.21 | 1.30 | 0.42 | 0.930 | Sr 37% |
| 51 | 6.06 to 6.24 | 0.43 | 0.37 | 0.923 | Co 38% |
| 52 | 6.09 to 6.26 | 0.48 | 0.34 | 0.922 | Cu 38% |
| 53 | 6.47 to 6.95 | 1.31 | 0.11 | 0.911 | Co 35% |
| 54 | 6.56 to 6.99 | 1.33 | 0.12 | 0.909 | Co 34% |
| 55 | 6.64 to 7.14 | 1.43 | 0.19 | 0.907 | Co 33% |
| 56 | 6.67 to 7.20 | 1.57 | 0.15 | 0.905 | Sr 31% |
| 57 | 7.12 to 7.49 | 1.49 | 0.14 | 0.892 | O 47% |
| 58 | 7.18 to 7.51 | 1.54 | 0.13 | 0.891 | O 46% |
| 59 | 7.40 to 7.68 | 1.57 | 0.12 | 0.887 | O 41% |
| 60 | 7.42 to 7.84 | 1.69 | 0.14 | 0.884 | O 39% |
| 61 | 9.54 to 10.31 | 0.91 | 0.10 | 0.813 | O 67% |
| 62 | 9.55 to 10.35 | 0.91 | 0.09 | 0.812 | O 67% |
| 63 | 9.59 to 10.46 | 0.90 | 0.09 | 0.809 | O 68% |
| 64 | 9.60 to 10.50 | 0.90 | 0.09 | 0.809 | O 67% |
| 65 | 12.24 to 12.35 | 0.95 | 0.02 | 0.732 | O 93% |
| 66 | 12.25 to 12.39 | 0.95 | 0.01 | 0.731 | O 92% |
| 67 | 12.37 to 12.56 | 0.90 | 0.04 | 0.726 | O 94% |
| 68 | 12.38 to 12.56 | 0.88 | 0.04 | 0.725 | O 94% |
| 69 | 12.45 to 13.13 | 0.80 | 0.04 | 0.714 | O 95% |
| 70 | 12.52 to 13.15 | 0.83 | 0.05 | 0.712 | O 95% |
| 71 | 12.79 to 13.18 | 0.84 | 0.07 | 0.707 | O 93% |
| 72 | 12.83 to 13.19 | 0.84 | 0.04 | 0.707 | O 93% |
| 73 | 13.64 to 13.98 | 0.46 | 0.05 | 0.676 | O 95% |
| 74 | 13.68 to 13.99 | 0.44 | 0.08 | 0.674 | O 94% |
| 75 | 13.86 to 14.07 | 0.38 | 0.10 | 0.670 | O 94% |
| 76 | 13.90 to 14.10 | 0.35 | 0.08 | 0.668 | O 93% |
| 77 | 14.08 to 14.44 | 0.39 | 0.13 | 0.660 | O 94% |
| 78 | 14.17 to 14.46 | 0.39 | 0.10 | 0.658 | O 94% |
| 79 | 14.33 to 14.59 | 0.47 | 0.07 | 0.652 | O 90% |
| 80 | 14.45 to 14.71 | 0.49 | 0.06 | 0.648 | O 89% |
| 81 | 14.69 to 15.03 | 1.06 | 0.04 | 0.638 | O 91% |
| 82 | 14.70 to 15.07 | 1.04 | 0.05 | 0.637 | O 92% |
| 83 | 14.85 to 15.56 | 0.85 | 0.04 | 0.623 | O 89% |
| 84 | 14.90 to 15.57 | 0.82 | 0.03 | 0.622 | O 91% |
| 85 | 16.32 to 16.56 | 1.07 | 0.02 | 0.579 | O 83% |
| 86 | 16.34 to 16.61 | 1.07 | 0.02 | 0.579 | O 83% |
| 87 | 16.54 to 16.76 | 1.00 | 0.04 | 0.572 | O 81% |
| 88 | 16.55 to 16.84 | 1.01 | 0.04 | 0.570 | O 82% |
| 89 | 16.92 to 17.05 | 0.71 | 0.06 | 0.559 | O 74% |
| 90 | 16.96 to 17.06 | 0.72 | 0.05 | 0.558 | O 74% |
| 91 | 16.98 to 17.21 | 0.78 | 0.04 | 0.555 | O 78% |
| 92 | 16.99 to 17.21 | 0.78 | 0.04 | 0.554 | O 78% |
| 93 | 17.16 to 17.37 | 0.70 | 0.04 | 0.549 | O 75% |
| 94 | 17.16 to 17.42 | 0.69 | 0.05 | 0.548 | O 75% |
| 95 | 17.33 to 17.57 | 0.70 | 0.05 | 0.541 | O 75% |
| 96 | 17.35 to 17.65 | 0.67 | 0.06 | 0.538 | O 75% |
| 97 | 17.59 to 17.88 | 0.66 | 0.04 | 0.533 | O 76% |
| 98 | 17.63 to 18.15 | 0.71 | 0.03 | 0.527 | O 76% |
| 99 | 17.94 to 18.91 | 0.74 | 0.03 | 0.508 | O 80% |
| 100 | 18.10 to 18.98 | 0.76 | 0.03 | 0.501 | O 79% |
| 101 | 18.87 to 19.53 | 1.33 | 0.08 | 0.482 | O 84% |
| 102 | 18.88 to 19.53 | 1.33 | 0.08 | 0.481 | O 84% |
| 103 | 19.13 to 19.58 | 1.30 | 0.10 | 0.477 | O 83% |
| 104 | 19.16 to 19.63 | 1.30 | 0.09 | 0.476 | O 83% |
| 105 | 19.92 to 20.90 | 1.47 | 0.01 | 0.438 | O 87% |
| 106 | 19.92 to 20.91 | 1.47 | 0.01 | 0.438 | O 87% |
| 107 | 19.99 to 20.93 | 1.44 | 0.03 | 0.437 | O 87% |
| 108 | 19.99 to 20.96 | 1.44 | 0.04 | 0.436 | O 86% |

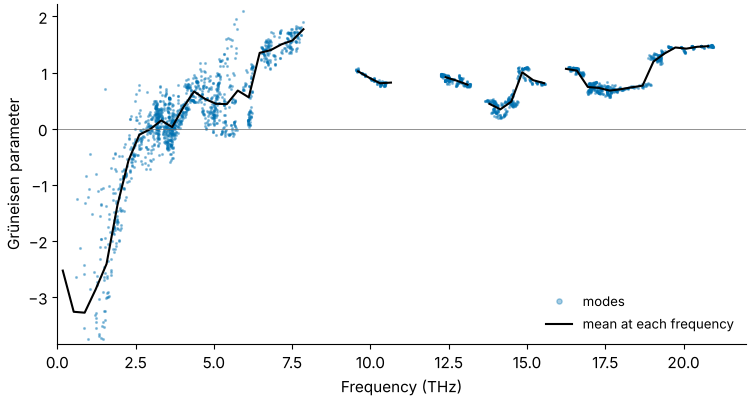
The volume Grüneisen parameters of 2,500 modes of S60 picked at random from the mesh, of which 12 lie outside the plot. A positive one softens as the crystal swells. Modes with a negative one hold 22.4% of the heat capacity at 300 K.

#### Expansion to first order

Warming at a fixed cell builds up a thermal pressure, positive in compression, whose slope with temperature is Σ c·γᵢ/V over the modes, where c is a mode's heat capacity. Letting the cell yield turns that into α = S·Σ c·γ/V. At 300 K, Cv = 2.4108 k per atom and V = 14.077 Å³ per atom, so Cv/V = 2.3646 MPa/K.

| Direction | γ, weighted by heat capacity | Thermal pressure's slope (MPa/K) | α (10⁻⁶/K) |
| --- | --- | --- | --- |
| xx | 0.094 | 0.221 | −7.92 |
| yy | 0.551 | 1.302 | 5.09 |
| zz | 0.347 | 0.822 | 11.17 |
| yz | 0.000 | 0.000 | 0.00 |
| xz | 0.000 | 0.000 | 0.00 |
| xy | 0.000 | 0.000 | 0.00 |

The first three add up to a volume coefficient of 8.3×10⁻⁶/K, and the shears are engineering strains. The tensor's principal values are −7.9, 5.1, 11.2×10⁻⁶/K. Zero-point motion alone swells the static cell by 0.62% in volume. The heat capacity at constant pressure adds T·V·α·C·α, which is 0.0043 k per atom at 300 K.

| T (K) | γ = αBV/Cv | α along a (10⁻⁶/K) | along b | along c | α volume | Volume over the static one (%) | Cp (J/(K mol of atoms)) |
| --- | --- | --- | --- | --- | --- | --- | --- |
| 30 | −1.307 | −5.41 | 0.32 | 0.21 | −4.89 | 0.615 | 2.155 |
| 40 | −0.882 | −7.45 | 0.58 | 1.23 | −5.64 | 0.609 | 3.680 |
| 50 | −0.635 | −8.90 | 0.87 | 2.32 | −5.71 | 0.604 | 5.175 |
| 75 | −0.317 | −10.64 | 1.53 | 4.58 | −4.53 | 0.591 | 8.236 |
| 100 | −0.151 | −10.96 | 2.05 | 6.16 | −2.75 | 0.581 | 10.498 |
| 125 | −0.041 | −10.71 | 2.49 | 7.34 | −0.88 | 0.577 | 12.353 |
| 150 | 0.039 | −10.24 | 2.92 | 8.27 | 0.95 | 0.577 | 13.973 |
| 200 | 0.143 | −9.25 | 3.75 | 9.64 | 4.14 | 0.590 | 16.647 |
| 250 | 0.203 | −8.47 | 4.49 | 10.55 | 6.57 | 0.617 | 18.637 |
| 300 | 0.239 | −7.92 | 5.09 | 11.17 | 8.34 | 0.655 | 20.081 |
| 350 | 0.263 | −7.53 | 5.56 | 11.60 | 9.63 | 0.700 | 21.129 |
| 400 | 0.278 | −7.25 | 5.92 | 11.90 | 10.57 | 0.750 | 21.900 |
| 450 | 0.289 | −7.05 | 6.20 | 12.12 | 11.27 | 0.805 | 22.479 |
| 500 | 0.297 | −6.90 | 6.41 | 12.29 | 11.80 | 0.863 | 22.922 |
| 600 | 0.308 | −6.69 | 6.72 | 12.51 | 12.54 | 0.985 | 23.542 |
| 700 | 0.314 | −6.56 | 6.92 | 12.65 | 13.01 | 1.113 | 23.947 |
| 800 | 0.319 | −6.47 | 7.05 | 12.75 | 13.33 | 1.244 | 24.227 |
| 900 | 0.322 | −6.41 | 7.15 | 12.81 | 13.55 | 1.379 | 24.431 |
| 1000 | 0.324 | −6.37 | 7.22 | 12.86 | 13.71 | 1.515 | 24.586 |

Under 30 K the mesh is too coarse for the few modes that count.

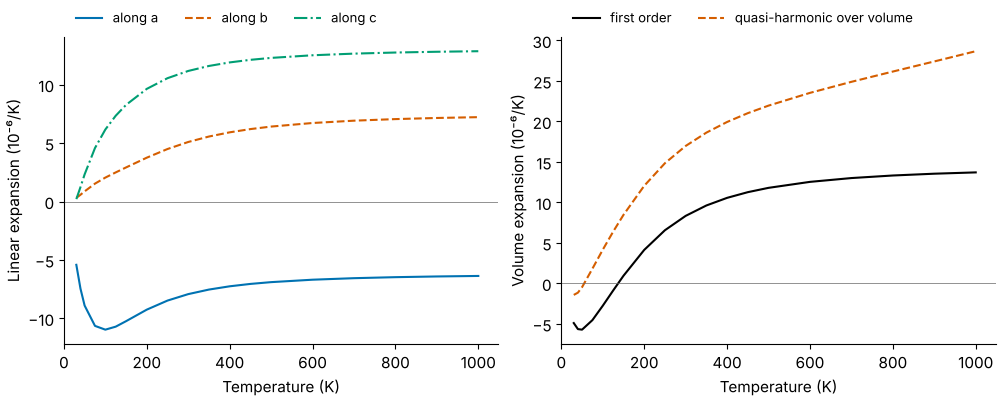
The coefficients of thermal expansion of S60, along the conventional cell's axes to first order (left) and of its volume (right). The quasi-harmonic curve ends where its least free energy leaves the volumes in the fit, or at 1,000 K.

#### The quasi-harmonic approximation over volume

At each of these volumes the cell's shape and the atoms were relaxed in the static potential, and the phonons were calculated again. Energies are in meV per atom, the static one being measured from the static minimum.

| Change (%) | Volume (Å³/atom) | Static energy | Static pressure (GPa) | Lowest mode (THz) | Mean (THz) | Phonons' free energy at 0 K | 300 K | 600 K | 900 K | In the fit |
| --- | --- | --- | --- | --- | --- | --- | --- | --- | --- | --- |
| −3.5 | 13.584 | 3.84 | 2.558 | 0.23 | 9.469 | 58.74 | 20.37 | −81.86 | −221.51 | yes |
| −2.0 | 13.795 | 1.23 | 1.416 | 0.23 | 9.376 | 58.16 | 19.67 | −82.95 | −223.07 | yes |
| −1.0 | 13.936 | 0.30 | 0.694 | 0.24 | 9.315 | 57.78 | 19.22 | −83.67 | −224.08 | yes |
| 0.0 | 14.077 | 0.00 | 0.000 | 0.24 | 9.249 | 57.37 | 18.61 | −84.67 | −225.52 | yes |
| 1.0 | 14.218 | 0.29 | −0.675 | 0.25 | 9.192 | 57.02 | 18.31 | −85.08 | −226.08 | yes |
| 2.0 | 14.358 | 1.18 | −1.334 | 0.25 | 9.121 | 56.58 | 17.58 | −86.35 | −227.92 | yes |
| 3.5 | 14.569 | 3.54 | −2.238 | 0.25 | 9.026 | 55.99 | 16.70 | −87.83 | −230.06 | yes |
| 5.0 | 14.781 | 7.05 | −3.075 | 0.26 | 8.935 | 55.43 | 15.94 | −89.08 | −231.85 | yes |
| 7.0 | 15.062 | 13.36 | −4.090 | 0.26 | 8.812 | 54.66 | 14.70 | −91.20 | −234.93 | no |
| 9.5 | 15.414 | 23.60 | −5.208 | 0.26 | 8.666 | 53.76 | 13.23 | −93.75 | −238.62 | no |

Modes that are imaginary or under 0.1 THz are left out of the sums, and take their entropy with them. So the fit uses the longest run of volumes round the static one in which a real lowest mode keeps a third of its frequency, the share that is left out changes by under 0.05%, the cell relaxed, and the results lie on smooth curves.

The static energy is fitted by a third-order Birch–Murnaghan curve, which gives the calculated pressures within 0.03 GPa, and the phonons' free energy by a parabola, which misses it at 300 K by at most 0.148 meV per atom. Their sum F is least at the equilibrium volume. There B = V·∂²F/∂V², α = (∂s/∂V)/B with s the entropy, and Cp = Cv + T·V·B·α².

| T (K) | Volume (Å³/atom) | B (GPa) | α volume (10⁻⁶/K) | The same to first order | Cp (J/(K mol of atoms)) |
| --- | --- | --- | --- | --- | --- |
| 0 | 14.1683 | 66.9 | 0.0 | 0.0 | 0.000 |
| 50 | 14.1677 | 66.8 | −0.5 | −5.7 | 5.176 |
| 75 | 14.1680 | 66.7 | 1.8 | −4.5 | 8.251 |
| 100 | 14.1689 | 66.5 | 4.2 | −2.8 | 10.523 |
| 125 | 14.1710 | 66.3 | 6.4 | −0.9 | 12.385 |
| 150 | 14.1737 | 66.0 | 8.5 | 0.9 | 14.013 |
| 200 | 14.1809 | 65.5 | 12.1 | 4.1 | 16.697 |
| 250 | 14.1904 | 65.0 | 14.8 | 6.6 | 18.692 |
| 300 | 14.2018 | 64.4 | 17.0 | 8.3 | 20.139 |
| 350 | 14.2144 | 63.8 | 18.6 | 9.6 | 21.190 |
| 400 | 14.2281 | 63.2 | 19.9 | 10.6 | 21.965 |
| 450 | 14.2428 | 62.6 | 21.0 | 11.3 | 22.548 |
| 500 | 14.2580 | 62.0 | 22.0 | 11.8 | 22.997 |
| 600 | 14.2906 | 60.7 | 23.5 | 12.5 | 23.632 |
| 700 | 14.3253 | 59.4 | 24.9 | 13.0 | 24.056 |
| 800 | 14.3618 | 58.1 | 26.2 | 13.3 | 24.360 |
| 900 | 14.4004 | 56.8 | 27.4 | 13.5 | 24.594 |
| 1000 | 14.4408 | 55.4 | 28.7 | 13.7 | 24.786 |

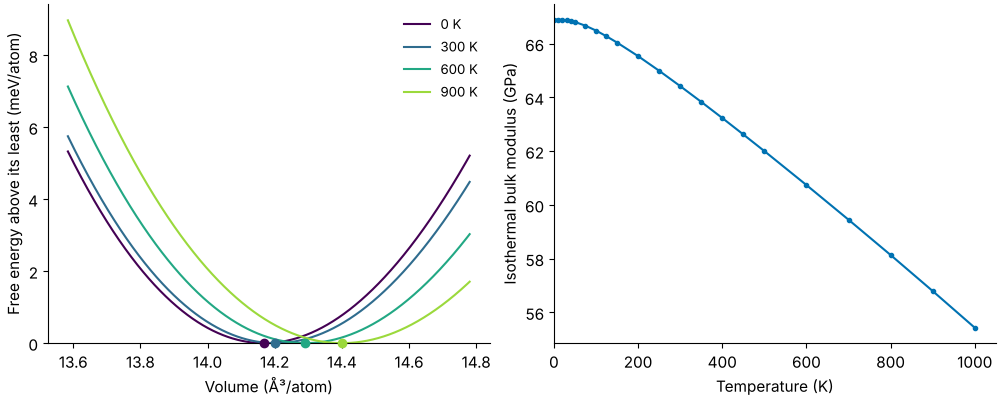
The fitted quasi-harmonic free energy of S60 against volume, each curve measured from its own lowest value, with a dot on each minimum that lies inside the range (left). The bulk modulus is the curvature at the minimum (right).

#### Error bars

The first-order calculation was repeated with a supercell of 1440 atoms, a mesh of 8×6×4 and strains of ±1.0%. Its lowest mode is 0.33 THz. At 300 K the two runs give the following.

| Run | α along a (10⁻⁶/K) | along b | along c | α volume | γ = αBV/Cv | Static B (GPa) | Cp (J/(K mol of atoms)) | Entropy (J/(K mol of atoms)) |
| --- | --- | --- | --- | --- | --- | --- | --- | --- |
| Main | −7.92 | 5.09 | 11.17 | 8.34 | 0.24 | 67.85 | 20.08 | 24.91 |
| Repeated | 1.27 | 3.05 | 6.77 | 11.09 | 0.32 | 68.42 | 20.07 | 24.91 |

The fit over volume was repeated without an outer volume.

| Fit | B (GPa) | α volume (10⁻⁶/K) |
| --- | --- | --- |
| All volumes | 64.42 | 16.98 |
| Without the smallest | 64.76 | 16.92 |
| Without the largest | 63.57 | 18.12 |

The potential was tested against r²SCAN+rVV10 (with parallel spins, and U = 4.00 eV on Co, from the calculation of U) in a cell of 36 atoms of S60, at rest and with every atom moved at random by about 0.06 Å along each axis, one way and then the opposite way. The part of the forces that changes sign is harmonic, and the part that keeps its sign is anharmonic.

| Part | DFT's rms force (eV/Å) | The potential's over DFT's, by least squares | Rms miss |
| --- | --- | --- | --- |
| Harmonic | 1.3282 | 1.02 | 6% |
| Anharmonic | 0.4911 | 1.01 | 7% |

Scaling each set of constants to match DFT gives a further row. The expansion goes as the cubic constants over the square of the harmonic ones, γ as their plain ratio, B as the harmonic ones, and the entropy as −1.5R times their logarithm.

| Value | Source | Arithmetic | Change |
| --- | --- | --- | --- |
| Volume expansion, first order (10⁻⁶/K) | supercell, mesh and strain | 11.09 − 8.34 | 2.75 |
| Volume expansion, first order (10⁻⁶/K) | the two theories | 16.98 − 8.34 | 8.64 |
| Volume expansion, first order (10⁻⁶/K) | the potential against DFT | 8.34 × (1.02²/1.01 − 1) | 0.25 |
| Volume expansion, quasi-harmonic over volume (10⁻⁶/K) | the two theories | 8.34 − 16.98 | −8.64 |
| Volume expansion, quasi-harmonic over volume (10⁻⁶/K) | the fit's range | 18.12 − 16.98 | 1.14 |
| Volume expansion, quasi-harmonic over volume (10⁻⁶/K) | the potential against DFT | 16.98 × (1.02²/1.01 − 1) | 0.51 |
| Grüneisen parameter, αBV/Cv | supercell, mesh and strain | 0.32 − 0.24 | 0.08 |
| Grüneisen parameter, αBV/Cv | the two theories | 8.64 × 0.0287, which is BV/Cv in 10⁶ K | 0.25 |
| Grüneisen parameter, αBV/Cv | the potential against DFT | 0.24 × (1.02/1.01 − 1) | 0.00 |
| Cp (J/(K mol of atoms)) | supercell, mesh and strain | 20.07 − 20.08 | −0.01 |
| Cp (J/(K mol of atoms)) | the expansion's bar | 2 × 9.07/24.19 × 0.04, which is Cp − Cv; 24.19 is the sum of the principal expansions without their signs | 0.03 |
| Vibrational entropy (J/(K mol of atoms)) | supercell, mesh and strain | 24.91 − 24.91 | 0.00 |
| Vibrational entropy (J/(K mol of atoms)) | the potential against DFT | 1.5R × ln 1.02 | 0.25 |
| Static bulk modulus (GPa) | supercell, mesh and strain | 68.42 − 67.85 | 0.57 |
| Static bulk modulus (GPa) | the potential against DFT | 67.85 × (1/1.02 − 1) | −1.33 |
| Bulk modulus, quasi-harmonic over volume (GPa) | the fit's range | 63.57 − 64.42 | −0.85 |
| Bulk modulus, quasi-harmonic over volume (GPa) | the potential against DFT | 64.42 × (1/1.02 − 1) | −1.26 |

A value's bar is the root of the sum of the squares of its changes, and at least one in the last place that is printed.

### The polymorph's values

| At 300 K | Value | Error bar | The bar covers |
| --- | --- | --- | --- |
| Volume expansion, first order (10⁻⁶/K) | 8.3 | ±9.1 | supercell, mesh and strain; the two theories; the potential against DFT |
| Volume expansion, quasi-harmonic over volume (10⁻⁶/K) | 17.0 | ±8.7 | the two theories; the fit's range; the potential against DFT |
| Grüneisen parameter, αBV/Cv | 0.24 | ±0.26 | supercell, mesh and strain; the two theories; the potential against DFT |
| Cp (J/(K mol of atoms)) | 20.08 | ±0.03 | supercell, mesh and strain; the expansion's bar |
| Vibrational entropy (J/(K mol of atoms)) | 24.91 | ±0.25 | supercell, mesh and strain; the potential against DFT |
| Static bulk modulus (GPa) | 67.8 | ±1.4 | supercell, mesh and strain; the potential against DFT |
| Bulk modulus, quasi-harmonic over volume (GPa) | 64.4 | ±1.5 | the fit's range; the potential against DFT |
| Cp (J/(g K)) | 0.450 | ±0.001 | supercell, mesh and strain; the expansion's bar |
| Debye temperature of the hot limit, from the mean square frequency (K) | 689 | not calculated | nothing |

The linear expansion of S60 at 300 K, to first order and in 10⁻⁶/K, is:

| Run | Along a | Along b | Along c | Least principal value | Middle | Greatest |
| --- | --- | --- | --- | --- | --- | --- |
| Main | −7.9 | 5.1 | 11.2 | −7.9 | 5.1 | 11.2 |
| Repeated with other settings | 1.3 | 3.1 | 6.8 | 1.3 | 3.1 | 6.8 |

No bar covers anharmonicity beyond the quasi-harmonic level or the functional's error. The test against DFT enters only as overall ratios of the forces in a fixed cell, and strains nothing, so the potential's error can be far over these bars, most of all in the bulk modulus. Even at 100 K the two routes give −2.8 and 4.2 × 10⁻⁶/K for S60, so their difference may be partly numerical. The potential has no spins, so magnetic order, its heat capacity and its coupling to the lattice are left out. No separate long-range electric term is added to the phonons, so the splitting of longitudinal from transverse optical modes is missing at Γ and rough near it. Values above room temperature assume that the phase survives.



## Molecular dynamics of SrCoCu3O4, polymorph S60

Classical molecular dynamics in a learned interatomic potential, by velocity Verlet with stochastic rescaling of the velocities and of the cell, which sample the constant-temperature, constant-pressure ensemble. It asks whether the structure survives heat, where it melts, and how its atoms move. The nuclei are classical, which overstates the heat capacity and the expansion of light or stiffly bound atoms near room temperature, and understates their motion. The potential has no explicit electrons or spins. The runs last tens of picoseconds in small boxes, so surviving them shows that nothing happens quickly, and says nothing of slow decomposition.

### The box

Relaxed again in the learned potential, the cell has 36 atoms, with a = 6.203, b = 7.732 and c = 10.567 Å, α = 90.0°, β = 90.0° and γ = 90.0°. Its volume is 14.077 Å³ per atom, 2.0% more than in r²SCAN+rVV10. This is the smallest cell with its shortest edges, and all directions below refer to it.

| Atom | Element | x | y | z |
| --- | --- | --- | --- | --- |
| 1 | O | 0.0443 | 0.4383 | 0.2048 |
| 2 | O | 0.5443 | 0.5617 | 0.7952 |
| 3 | O | 0.4557 | 0.0617 | 0.7048 |
| 4 | O | 0.9557 | 0.9383 | 0.2952 |
| 5 | O | 0.5402 | 0.7023 | 0.4814 |
| 6 | O | 0.4598 | 0.2023 | 0.0186 |
| 7 | O | 0.9598 | 0.7977 | 0.9814 |
| 8 | O | 0.0402 | 0.2977 | 0.5186 |
| 9 | O | 0.5443 | 0.9383 | 0.2952 |
| 10 | O | 0.4557 | 0.4383 | 0.2048 |
| 11 | O | 0.9557 | 0.5617 | 0.7952 |
| 12 | O | 0.0443 | 0.0617 | 0.7048 |
| 13 | O | 0.4598 | 0.2977 | 0.5186 |
| 14 | O | 0.9598 | 0.7023 | 0.4814 |
| 15 | O | 0.0402 | 0.2023 | 0.0186 |
| 16 | O | 0.5402 | 0.7977 | 0.9814 |
| 17 | Co | 0.7500 | 0.8157 | 0.3907 |
| 18 | Co | 0.2500 | 0.3157 | 0.1093 |
| 19 | Co | 0.7500 | 0.6843 | 0.8907 |
| 20 | Co | 0.2500 | 0.1843 | 0.6093 |
| 21 | Cu | 0.7500 | 0.0813 | 0.7056 |
| 22 | Cu | 0.2500 | 0.5813 | 0.7944 |
| 23 | Cu | 0.7500 | 0.4187 | 0.2056 |
| 24 | Cu | 0.2500 | 0.9187 | 0.2944 |
| 25 | Cu | 0.4758 | 0.8765 | 0.5922 |
| 26 | Cu | 0.9758 | 0.1235 | 0.4078 |
| 27 | Cu | 0.0242 | 0.6235 | 0.0922 |
| 28 | Cu | 0.5242 | 0.3765 | 0.9078 |
| 29 | Cu | 0.4758 | 0.6235 | 0.0922 |
| 30 | Cu | 0.5242 | 0.1235 | 0.4078 |
| 31 | Cu | 0.0242 | 0.8765 | 0.5922 |
| 32 | Cu | 0.9758 | 0.3765 | 0.9078 |
| 33 | Sr | 0.2500 | 0.9812 | 0.8990 |
| 34 | Sr | 0.7500 | 0.0188 | 0.1010 |
| 35 | Sr | 0.2500 | 0.5188 | 0.3990 |
| 36 | Sr | 0.7500 | 0.4812 | 0.6010 |

It was repeated 2×2×2 times, which gives 288 atoms and a box 12.4 Å wide at its narrowest. The time step was 2 fs, set by the lightest atom.

### Heating until it flows

Three independent runs began at 100 K and were heated at 20 K/ps at zero pressure, with the cell free to change size and shape. The first run's table has every element. Each row is a mean over 2 ps. An element's order is the projection of its 20 strongest Bragg amplitudes on those of the crystal at rest, Re Σ F(hkl) F₀(hkl)* / Σ |F₀(hkl)|². Vibration lowers it gently, and melting takes it to 0. Its move is the mean squared shift, in Å², of its atoms' mean positions since two rows before. The order counts as lost from where its mean over the atoms stays under 0.25, which sliding layers or turning groups can bring about too. The box flows from where every element's move stays over 1.5 Å².

| T (K) | Enthalpy (meV/atom) | V (Å³/atom) | O order | Co order | Cu order | Sr order | Mean order | O move | Co move | Cu move | Sr move |
| --- | --- | --- | --- | --- | --- | --- | --- | --- | --- | --- | --- |
| 120 | 0.0 | 14.101 | 0.99 | 0.99 | 0.99 | 0.99 | 0.99 | 0.00 | 0.00 | 0.00 | 0.00 |
| 160 | 10.6 | 14.140 | 0.98 | 0.99 | 0.98 | 0.99 | 0.98 | 0.00 | 0.00 | 0.00 | 0.00 |
| 200 | 18.8 | 14.127 | 0.98 | 0.99 | 0.97 | 0.99 | 0.98 | 0.00 | 0.00 | 0.00 | 0.00 |
| 240 | 32.2 | 14.153 | 0.97 | 0.98 | 0.96 | 0.99 | 0.97 | 0.00 | 0.00 | 0.00 | 0.00 |
| 280 | 40.2 | 14.155 | 0.97 | 0.98 | 0.96 | 0.98 | 0.97 | 0.00 | 0.00 | 0.00 | 0.00 |
| 320 | 54.4 | 14.193 | 0.96 | 0.98 | 0.95 | 0.98 | 0.96 | 0.00 | 0.00 | 0.00 | 0.00 |
| 360 | 62.0 | 14.174 | 0.96 | 0.97 | 0.95 | 0.98 | 0.96 | 0.00 | 0.00 | 0.00 | 0.00 |
| 400 | 76.8 | 14.218 | 0.95 | 0.98 | 0.94 | 0.98 | 0.95 | 0.00 | 0.00 | 0.00 | 0.00 |
| 440 | 84.9 | 14.247 | 0.95 | 0.98 | 0.94 | 0.98 | 0.95 | 0.00 | 0.00 | 0.00 | 0.00 |
| 480 | 95.8 | 14.181 | 0.95 | 0.97 | 0.94 | 0.98 | 0.95 | 0.00 | 0.00 | 0.00 | 0.00 |
| 520 | 104.4 | 14.244 | 0.94 | 0.97 | 0.93 | 0.97 | 0.95 | 0.00 | 0.00 | 0.00 | 0.00 |
| 560 | 119.2 | 14.272 | 0.93 | 0.96 | 0.91 | 0.96 | 0.93 | 0.00 | 0.00 | 0.00 | 0.00 |
| 600 | 128.2 | 14.278 | 0.93 | 0.96 | 0.92 | 0.96 | 0.93 | 0.00 | 0.00 | 0.00 | 0.00 |
| 640 | 139.9 | 14.184 | 0.93 | 0.96 | 0.91 | 0.96 | 0.93 | 0.00 | 0.00 | 0.00 | 0.00 |
| 680 | 151.6 | 14.197 | 0.91 | 0.95 | 0.89 | 0.95 | 0.91 | 0.00 | 0.00 | 0.00 | 0.00 |
| 720 | 155.2 | 14.348 | 0.91 | 0.96 | 0.88 | 0.95 | 0.91 | 0.00 | 0.00 | 0.00 | 0.00 |
| 760 | 166.5 | 14.296 | 0.90 | 0.95 | 0.87 | 0.95 | 0.90 | 0.00 | 0.00 | 0.00 | 0.00 |
| 800 | 180.7 | 14.262 | 0.89 | 0.94 | 0.86 | 0.94 | 0.89 | 0.00 | 0.00 | 0.00 | 0.00 |
| 840 | 198.8 | 14.337 | 0.88 | 0.93 | 0.86 | 0.94 | 0.89 | 0.00 | 0.00 | 0.00 | 0.00 |
| 880 | 194.0 | 14.297 | 0.88 | 0.93 | 0.85 | 0.94 | 0.88 | 0.00 | 0.00 | 0.00 | 0.00 |
| 920 | 216.9 | 14.391 | 0.87 | 0.94 | 0.83 | 0.94 | 0.87 | 0.00 | 0.00 | 0.00 | 0.00 |
| 960 | 242.9 | 14.356 | 0.85 | 0.93 | 0.83 | 0.93 | 0.86 | 0.03 | 0.01 | 0.01 | 0.01 |
| 1000 | 240.5 | 14.427 | 0.86 | 0.94 | 0.84 | 0.94 | 0.87 | 0.01 | 0.00 | 0.01 | 0.00 |
| 1040 | 254.1 | 14.480 | 0.87 | 0.93 | 0.84 | 0.93 | 0.87 | 0.03 | 0.01 | 0.02 | 0.00 |
| 1080 | 274.8 | 14.462 | 0.85 | 0.92 | 0.81 | 0.92 | 0.85 | 0.01 | 0.00 | 0.02 | 0.01 |
| 1120 | 281.5 | 14.484 | 0.84 | 0.92 | 0.80 | 0.92 | 0.84 | 0.01 | 0.00 | 0.01 | 0.00 |
| 1160 | 289.2 | 14.524 | 0.83 | 0.92 | 0.80 | 0.92 | 0.84 | 0.04 | 0.01 | 0.03 | 0.02 |
| 1200 | 314.5 | 14.409 | 0.82 | 0.90 | 0.76 | 0.90 | 0.81 | 0.03 | 0.01 | 0.03 | 0.01 |
| 1240 | 312.4 | 14.386 | 0.81 | 0.91 | 0.77 | 0.90 | 0.82 | 0.05 | 0.01 | 0.04 | 0.02 |
| 1280 | 329.2 | 14.436 | 0.78 | 0.90 | 0.75 | 0.90 | 0.80 | 0.05 | 0.01 | 0.04 | 0.02 |
| 1320 | 345.7 | 14.584 | 0.76 | 0.89 | 0.72 | 0.88 | 0.78 | 0.07 | 0.02 | 0.06 | 0.02 |
| 1360 | 388.0 | 14.764 | 0.57 | 0.83 | 0.56 | 0.83 | 0.63 | 0.57 | 0.11 | 0.27 | 0.11 |
| 1400 | 428.0 | 15.059 | 0.44 | 0.70 | 0.44 | 0.72 | 0.50 | 0.72 | 0.25 | 0.55 | 0.18 |
| 1440 | 463.6 | 14.942 | 0.24 | 0.51 | 0.24 | 0.44 | 0.30 | 1.66 | 0.57 | 1.54 | 0.88 |
| 1480 | 494.2 | 15.214 | 0.11 | 0.38 | 0.10 | 0.30 | 0.16 | 2.43 | 1.22 | 3.25 | 1.56 |
| 1520 | 533.5 | 15.297 | 0.03 | 0.19 | 0.03 | 0.08 | 0.05 | 3.08 | 2.31 | 4.09 | 2.34 |
| 1560 | 523.9 | 15.256 | 0.00 | 0.11 | -0.03 | 0.04 | 0.01 | 4.43 | 3.39 | 6.16 | 3.21 |
| 1600 | 543.0 | 15.193 | 0.00 | 0.00 | -0.02 | 0.03 | -0.01 | 4.08 | 3.66 | 6.65 | 3.26 |
| 1640 | 551.7 | 15.247 | -0.01 | 0.00 | 0.00 | 0.02 | 0.00 | 4.38 | 2.94 | 5.78 | 2.11 |
| 1680 | 589.0 | 15.246 | -0.02 | -0.02 | -0.01 | 0.02 | -0.01 | 5.85 | 3.81 | 6.10 | 3.18 |

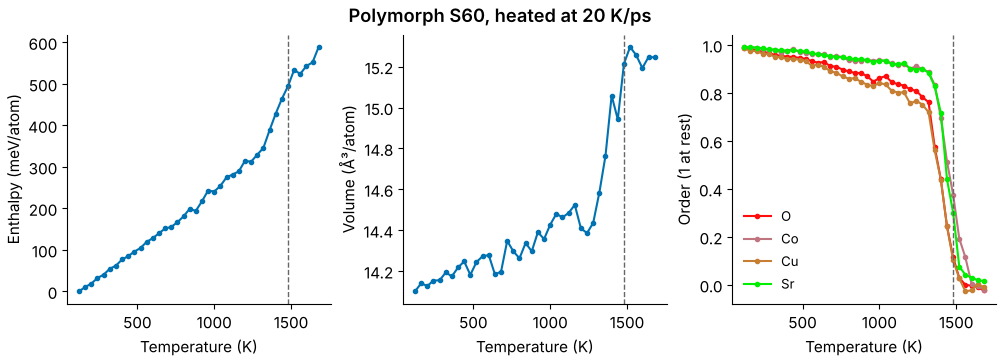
The enthalpy (from the first point), volume and each element's order as polymorph S60 is heated at 20 K/ps in the learned potential. The dashed line, at 1480 K, is where the order's mean over the atoms falls under 0.25 for good.

Heated at 20 K/ps, the crystal lost its order at about 1480 K, and all its atoms flowed from about 1520 K. A perfect crystal with no surface superheats at this rate, so it would melt below where it flowed.

Another run, with the order's mean over the atoms, and the least move among the elements:

| T (K) | Enthalpy (meV/atom) | V (Å³/atom) | Mean order | Move |
| --- | --- | --- | --- | --- |
| 120 | 0.0 | 14.120 | 0.99 | 0.00 |
| 160 | 11.8 | 14.119 | 0.98 | 0.00 |
| 200 | 21.7 | 14.147 | 0.98 | 0.00 |
| 240 | 32.9 | 14.132 | 0.97 | 0.00 |
| 280 | 44.0 | 14.200 | 0.96 | 0.00 |
| 320 | 52.2 | 14.159 | 0.96 | 0.00 |
| 360 | 62.8 | 14.236 | 0.96 | 0.00 |
| 400 | 74.6 | 14.222 | 0.95 | 0.00 |
| 440 | 82.1 | 14.167 | 0.95 | 0.00 |
| 480 | 94.5 | 14.218 | 0.94 | 0.00 |
| 520 | 101.5 | 14.263 | 0.94 | 0.00 |
| 560 | 117.9 | 14.289 | 0.93 | 0.00 |
| 600 | 127.2 | 14.247 | 0.93 | 0.00 |
| 640 | 140.4 | 14.276 | 0.92 | 0.00 |
| 680 | 152.7 | 14.301 | 0.92 | 0.00 |
| 720 | 161.4 | 14.281 | 0.91 | 0.00 |
| 760 | 170.5 | 14.320 | 0.91 | 0.00 |
| 800 | 181.2 | 14.341 | 0.90 | 0.00 |
| 840 | 193.4 | 14.243 | 0.90 | 0.00 |
| 880 | 198.3 | 14.279 | 0.90 | 0.00 |
| 920 | 224.6 | 14.383 | 0.88 | 0.00 |
| 960 | 225.4 | 14.253 | 0.88 | 0.00 |
| 1000 | 232.1 | 14.264 | 0.87 | 0.00 |
| 1040 | 246.0 | 14.384 | 0.87 | 0.00 |
| 1080 | 270.1 | 14.410 | 0.86 | 0.00 |
| 1120 | 268.5 | 14.514 | 0.85 | 0.00 |
| 1160 | 300.2 | 14.487 | 0.79 | 0.01 |
| 1200 | 318.5 | 14.497 | 0.78 | 0.01 |
| 1240 | 326.2 | 14.349 | 0.77 | 0.02 |
| 1280 | 347.3 | 14.652 | 0.72 | 0.03 |
| 1320 | 382.9 | 14.719 | 0.67 | 0.10 |
| 1360 | 412.8 | 14.959 | 0.49 | 0.23 |
| 1400 | 454.7 | 15.294 | 0.33 | 0.46 |
| 1440 | 462.0 | 15.069 | 0.21 | 0.80 |
| 1480 | 477.9 | 15.272 | 0.10 | 1.89 |
| 1520 | 514.6 | 15.435 | 0.07 | 2.20 |
| 1560 | 526.2 | 15.484 | 0.04 | 2.53 |
| 1600 | 537.0 | 15.461 | 0.03 | 3.33 |
| 1640 | 559.5 | 15.636 | 0.01 | 3.60 |

Another run, with the order's mean over the atoms, and the least move among the elements:

| T (K) | Enthalpy (meV/atom) | V (Å³/atom) | Mean order | Move |
| --- | --- | --- | --- | --- |
| 120 | 0.0 | 14.107 | 0.99 | 0.00 |
| 160 | 10.2 | 14.103 | 0.98 | 0.00 |
| 200 | 18.6 | 14.131 | 0.98 | 0.00 |
| 240 | 32.0 | 14.152 | 0.97 | 0.00 |
| 280 | 44.8 | 14.119 | 0.97 | 0.00 |
| 320 | 52.1 | 14.159 | 0.96 | 0.00 |
| 360 | 63.1 | 14.175 | 0.96 | 0.00 |
| 400 | 75.6 | 14.248 | 0.95 | 0.00 |
| 440 | 85.8 | 14.176 | 0.95 | 0.00 |
| 480 | 92.5 | 14.248 | 0.94 | 0.00 |
| 520 | 105.8 | 14.226 | 0.94 | 0.00 |
| 560 | 115.6 | 14.235 | 0.93 | 0.00 |
| 600 | 131.0 | 14.238 | 0.92 | 0.00 |
| 640 | 137.5 | 14.260 | 0.92 | 0.00 |
| 680 | 146.5 | 14.245 | 0.91 | 0.00 |
| 720 | 154.4 | 14.268 | 0.91 | 0.00 |
| 760 | 165.5 | 14.362 | 0.91 | 0.00 |
| 800 | 181.2 | 14.390 | 0.91 | 0.00 |
| 840 | 187.4 | 14.358 | 0.90 | 0.00 |
| 880 | 204.8 | 14.383 | 0.89 | 0.00 |
| 920 | 206.3 | 14.343 | 0.90 | 0.00 |
| 960 | 230.4 | 14.333 | 0.88 | 0.00 |
| 1000 | 243.3 | 14.395 | 0.86 | 0.00 |
| 1040 | 245.9 | 14.423 | 0.86 | 0.00 |
| 1080 | 269.3 | 14.318 | 0.84 | 0.00 |
| 1120 | 273.9 | 14.379 | 0.84 | 0.01 |
| 1160 | 303.3 | 14.472 | 0.83 | 0.01 |
| 1200 | 315.5 | 14.449 | 0.81 | 0.01 |
| 1240 | 317.3 | 14.490 | 0.82 | 0.01 |
| 1280 | 330.3 | 14.454 | 0.81 | 0.01 |
| 1320 | 365.1 | 14.720 | 0.76 | 0.02 |
| 1360 | 383.7 | 14.603 | 0.68 | 0.04 |
| 1400 | 424.7 | 14.935 | 0.58 | 0.11 |
| 1440 | 452.2 | 15.043 | 0.43 | 0.33 |
| 1480 | 445.3 | 15.071 | 0.36 | 0.46 |
| 1520 | 507.7 | 14.921 | 0.19 | 1.17 |
| 1560 | 525.2 | 15.143 | 0.10 | 1.88 |
| 1600 | 539.6 | 15.311 | 0.05 | 2.84 |
| 1640 | 548.2 | 15.279 | 0.03 | 2.82 |
| 1680 | 581.9 | 15.381 | 0.01 | 3.37 |
| 1720 | 604.2 | 15.569 | 0.01 | 4.25 |
| 1760 | 597.8 | 15.331 | 0.01 | 5.51 |

Read in the same way, the runs give:

| Run | Order lost (K) | Flows (K) |
| --- | --- | --- |
| 1 | 1480 | 1520 |
| 2 | 1440 | 1480 |
| 3 | 1520 | 1560 |

Over 3 independent heating runs the order was lost at 1480 ± 23 K. That error is the runs' scatter, and leaves out the potential's own. It is the standard error of the mean, or half the step between rows if that is larger.

### The crystal beside its own melt

A second copy of the box was melted, and cooled to 1080 K. That melt and the crystal were each followed there for 8 ps at zero pressure. The enthalpy is from the crystal at rest. Errors are from five blocks, and are doubled, since blocks so short are correlated.

|  | Enthalpy (meV/atom) | V (Å³/atom) |
| --- | --- | --- |
| Crystal | 305.5 ± 4.1 | 14.510 ± 0.103 |
| Melt | 384.2 ± 8.3 | 14.927 ± 0.116 |

So the heat of melting at that temperature is 384.2 − 305.5 = 79 ± 9 meV per atom, and the volume changes by 14.927/14.510 − 1 = 3%. A melt that is thick at that temperature may not have had time to settle, which those errors leave out.

A surface takes away the barrier to melting, so such a melt was stacked on a slab of the crystal 42.6 Å thick, cut across the c axis where that leaves the least dipole. That gave 864 atoms, 65.9 Å long, with two interfaces of 195 Å². Copies settled for 4 ps at each temperature and then ran for 40 ps at zero pressure. Melting takes up heat and freezing gives it out, so the enthalpy shows which side grows. The table has it in meV per atom, from the mean of each run's first three values.

| Time (ps) | 850 K | 960 K | 1060 K | 1170 K | 1280 K | 1380 K |
| --- | --- | --- | --- | --- | --- | --- |
| 1 | 4.5 | 4.3 | 3.2 | 0.1 | -13.7 | -14.9 |
| 3 | -4.1 | -3.9 | 3.0 | -0.7 | 2.3 | 3.8 |
| 5 | -0.5 | -0.4 | -6.2 | 0.7 | 11.4 | 11.2 |
| 7 | -0.6 | 3.4 | -2.5 | 10.9 | 20.4 | 14.5 |
| 9 | -0.8 | -4.4 | -9.8 | 5.4 | 13.0 | 11.2 |
| 11 | -4.3 | -6.1 | -2.0 | 0.7 | 13.4 | 12.9 |
| 13 | -6.5 | -3.5 | 0.1 | 7.5 | 19.5 | 11.4 |
| 15 | -6.8 | -7.3 | -4.6 | 3.1 | 25.2 | 6.0 |
| 17 | -1.7 | 0.6 | -4.1 | 2.0 | 25.5 | 7.1 |
| 19 | -3.6 | -0.9 | -6.5 | 15.1 | 18.7 | 19.9 |
| 21 | -4.1 | -2.2 | -9.3 | 17.3 | 26.4 | 18.1 |
| 23 | -5.0 | -0.6 | -5.5 | 9.0 | 38.5 | 26.5 |
| 25 | -9.9 | 1.6 | -4.4 | 19.1 | 34.7 | 25.1 |
| 27 | -3.3 | 0.5 | -7.5 | 26.7 | 30.1 | 24.8 |
| 29 | -6.4 | 2.5 | -5.9 | 39.8 | 29.0 | 21.2 |
| 31 | -3.6 | -7.4 | 0.0 | 34.3 | 26.9 | 22.6 |
| 33 | -10.4 | -6.2 | -6.1 | 26.0 | 30.7 | 8.1 |
| 35 | -4.8 | -2.9 | -6.6 | 18.1 | 34.9 | 14.0 |
| 37 | -4.1 | -2.3 | -6.4 | 22.3 | 33.1 | 11.9 |
| 39 | 0.1 | -1.4 | -2.5 | 20.6 | 26.9 | 15.3 |

The mean of the last three values, over the heat of melting of 79 meV per atom, is the run's rise, which is about the share of the box that melted between those times. It misses what melted sooner, so it can be small in a hot run whose slab has gone. Its error is from the scatter between successive values, taken 1.6 times since they are correlated. The table also gives the share of each element's atoms in the slab that ended within 1.5 Å of where they began, and the share of the melt's atoms within 0.7 Å of the crystal's lattice, carried on beyond its faces, at the start and at the end. A run melts if its rise is over 6% and over twice its error. If instead no element kept 30% of its places, its slab counts as gone, by melting while it settled, provided that a colder run melted. Otherwise it has only left its places, as sliding would do too. It grows if half the melt ends on the lattice, or if the enthalpy fell by 6% and the share on the lattice rose by 10 points, since a cold melt also gives out heat by relaxing.

| T (K) | Rise (%) | O kept (%) | Co kept (%) | Cu kept (%) | Sr kept (%) | Melt on the lattice (%) | Verdict |
| --- | --- | --- | --- | --- | --- | --- | --- |
| 850 | -4 ± 5 | 98 | 100 | 97 | 98 | 5 to 2 | steady |
| 960 | -3 ± 5 | 95 | 98 | 94 | 100 | 5 to 8 | steady |
| 1060 | -7 ± 5 | 87 | 98 | 95 | 98 | 3 to 4 | steady |
| 1170 | 26 ± 8 | 50 | 72 | 59 | 70 | 6 to 4 | melts |
| 1280 | 40 ± 8 | 8 | 20 | 9 | 11 | 3 to 3 | melts |
| 1380 | 17 ± 8 | 2 | 9 | 2 | 6 | 4 to 5 | melts |

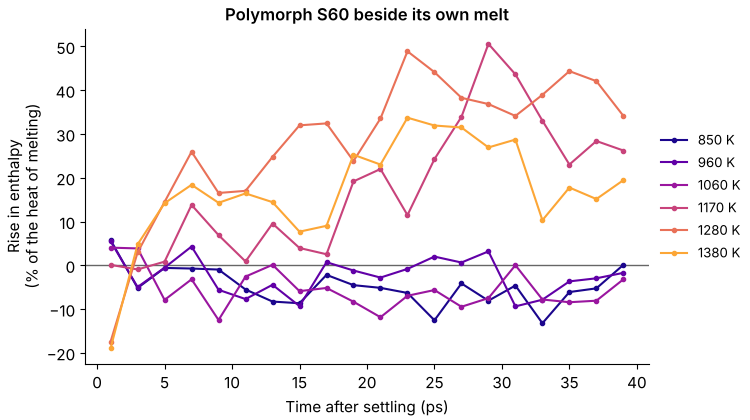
The enthalpy of a box of polymorph S60 and its melt against time, at 6 temperatures, from each run's start and as a share of the heat of melting. A rising line is melting, and a falling one is growth or a relaxing melt. A level line is a slab that neither melts nor grows, or one that has already gone.

Beside its own melt it melted from 1170 K, and at 1060 K did not clearly melt in 40 ps. It was never seen to grow, so the melting point may be well below 1170 K, and below runs in which the slab stood. A complex crystal grows far more slowly than it melts, and a slab this thin can melt a little below the bulk. This is melting to a liquid of the same composition, and a real sample may first split into other compounds, which takes longer than any of these runs.

### Runs at fixed temperatures

Independent runs began from the crystal at rest. Each settled for 10 ps and was measured for 20 ps at zero pressure, and then ran for 20 ps in its mean cell with a weak thermostat, so that the vibrations are undisturbed. The temperatures were chosen from the runs above. The enthalpy is measured from the crystal at rest, and errors are from five blocks.

| T set (K) | T found (K) | Enthalpy (meV/atom) | V (Å³/atom) | a (Å) | b (Å) | c (Å) | α (°) | β (°) | γ (°) |
| --- | --- | --- | --- | --- | --- | --- | --- | --- | --- |
| 300 | 296 | 77.6 ± 0.4 | 14.163 ± 0.006 | 6.213 ± 0.002 | 7.780 ± 0.008 | 10.549 ± 0.007 | 89.94 ± 0.08 | 89.73 ± 0.14 | 90.28 ± 0.18 |
| 500 | 506 | 134.1 ± 0.9 | 14.222 ± 0.015 | 6.219 ± 0.004 | 7.781 ± 0.015 | 10.583 ± 0.021 | 90.07 ± 0.21 | 90.23 ± 0.21 | 90.15 ± 0.31 |
| 700 | 696 | 186.6 ± 1.1 | 14.301 ± 0.014 | 6.231 ± 0.004 | 7.768 ± 0.022 | 10.641 ± 0.023 | 89.61 ± 0.30 | 89.44 ± 0.09 | 89.79 ± 0.23 |
| 875 | 871 | 236.2 ± 1.6 | 14.379 ± 0.011 | 6.213 ± 0.006 | 7.838 ± 0.016 | 10.633 ± 0.030 | 89.63 ± 0.25 | 89.66 ± 0.16 | 89.85 ± 0.29 |
| 1075 | 1060 | 297.6 ± 1.9 | 14.455 ± 0.013 | 6.223 ± 0.004 | 7.825 ± 0.006 | 10.694 ± 0.019 | 89.15 ± 0.26 | 89.68 ± 0.50 | 90.15 ± 0.30 |

A run that is still changing shows a drift. These are successive tenths of each measured stretch, as the enthalpy in meV per atom and V in Å³ per atom.

| Tenth | 300 K | 500 K | 700 K | 875 K | 1075 K |
| --- | --- | --- | --- | --- | --- |
| 1 | 76.9, 14.176 | 133.3, 14.295 | 186.5, 14.293 | 230.1, 14.478 | 296.5, 14.397 |
| 2 | 76.9, 14.192 | 130.7, 14.193 | 189.6, 14.292 | 235.8, 14.305 | 303.8, 14.439 |
| 3 | 76.3, 14.125 | 131.7, 14.262 | 188.0, 14.355 | 236.4, 14.433 | 308.5, 14.449 |
| 4 | 79.0, 14.182 | 133.4, 14.225 | 188.9, 14.306 | 236.8, 14.366 | 295.7, 14.525 |
| 5 | 78.7, 14.176 | 134.6, 14.236 | 191.9, 14.361 | 237.4, 14.395 | 288.3, 14.367 |
| 6 | 76.9, 14.143 | 133.0, 14.230 | 183.8, 14.272 | 245.9, 14.393 | 295.8, 14.506 |
| 7 | 77.2, 14.156 | 134.8, 14.205 | 185.2, 14.337 | 243.1, 14.299 | 288.5, 14.421 |
| 8 | 76.5, 14.147 | 138.4, 14.242 | 180.3, 14.293 | 231.3, 14.379 | 300.0, 14.543 |
| 9 | 78.6, 14.177 | 135.2, 14.163 | 182.4, 14.293 | 232.3, 14.368 | 299.7, 14.482 |
| 10 | 79.2, 14.151 | 136.4, 14.168 | 189.7, 14.213 | 233.4, 14.369 | 299.3, 14.418 |

Straight lines were put through the runs at 300, 500, 700 and 875 K. They take the two coldest runs, and further ones for as long as the framework stands, no element diffuses and the relaxed frame stays within 3 meV per atom of the coldest's (below). A line's slope is Σ (T − T̄) y / Σ (T − T̄)², where T is the temperature found and Σ (T − T̄)² = 183669 K². With y = ln V, the volume's expansion is 4.870/183669 = 27 ± 2 × 10⁻⁶/K. The same for a, b and c gives 1 ± 4, 10 ± 9 and 15 ± 5 × 10⁻⁶/K. With y the enthalpy in meV, the heat capacity is 50650/183669 = 0.2758 meV/K per atom, or 3.20 ± 0.03 k. The errors are from the blocks' errors, or from the points' scatter about the line where that is larger. These are means over that range with classical nuclei, and a classical harmonic crystal has exactly 3 k.

### Whether it survives

The last frame of each run was relaxed at 0 K, cell and all. A crystal that only vibrated returns to its starting energy, one that gathered defects ends above it, and an end below it is a lower structure or distortion that this box can hold. The framework counts as standing if the order's mean over the atoms is over 0.2 and some element's is over 0.3.

| T (K) | O order | Co order | Cu order | Sr order | Mean order | Relaxed energy (meV/atom) | Relaxed V (Å³/atom) | Atoms off their sites |
| --- | --- | --- | --- | --- | --- | --- | --- | --- |
| 300 | 0.96 | 0.98 | 0.95 | 0.98 | 0.96 | 0.0 | 14.077 | 0 |
| 500 | 0.94 | 0.97 | 0.92 | 0.97 | 0.94 | 0.0 | 14.077 | 0 |
| 700 | 0.91 | 0.95 | 0.90 | 0.96 | 0.92 | 0.0 | 14.077 | 0 |
| 875 | 0.88 | 0.93 | 0.85 | 0.94 | 0.88 | 0.0 | 14.077 | 0 |
| 1075 | 0.81 | 0.92 | 0.80 | 0.91 | 0.83 | 7.1 | 14.140 | 4 O, 3 Cu |

The framework stood for 50 ps at 300, 500, 700, 875 and 1075 K. Relaxed at 0 K, the last frame from 300, 500, 700 and 875 K returned to the starting structure. That from 1075 K ended 7.1 meV per atom above the starting structure, with 7 atoms more than 0.7 Å from any starting site of their element. No element's own diffusion was resolved while the framework stood.

### Thermal motion

The atoms' paths were followed over the last 40 ps of each run.

The mean squared displacement of O, in Å²:

| Time (ps) | 300 K | 500 K | 700 K | 875 K | 1075 K |
| --- | --- | --- | --- | --- | --- |
| 0.05 | 0.027 | 0.047 | 0.069 | 0.089 | 0.120 |
| 0.10 | 0.047 | 0.078 | 0.110 | 0.142 | 0.186 |
| 0.15 | 0.059 | 0.098 | 0.138 | 0.183 | 0.243 |
| 0.25 | 0.082 | 0.133 | 0.182 | 0.247 | 0.324 |
| 0.45 | 0.076 | 0.127 | 0.168 | 0.235 | 0.328 |
| 0.75 | 0.064 | 0.105 | 0.136 | 0.180 | 0.262 |
| 1.35 | 0.058 | 0.094 | 0.125 | 0.179 | 0.276 |
| 2.30 | 0.070 | 0.122 | 0.156 | 0.214 | 0.300 |
| 4.00 | 0.070 | 0.121 | 0.157 | 0.205 | 0.298 |
| 6.00 | 0.063 | 0.107 | 0.145 | 0.199 | 0.300 |
| 8.00 | 0.061 | 0.103 | 0.146 | 0.200 | 0.323 |
| 10.00 | 0.071 | 0.126 | 0.150 | 0.206 | 0.310 |
| 12.00 | 0.064 | 0.104 | 0.140 | 0.208 | 0.310 |
| 14.00 | 0.060 | 0.096 | 0.139 | 0.196 | 0.307 |
| 16.00 | 0.070 | 0.116 | 0.149 | 0.207 | 0.333 |

The mean squared displacement of Co, in Å²:

| Time (ps) | 300 K | 500 K | 700 K | 875 K | 1075 K |
| --- | --- | --- | --- | --- | --- |
| 0.05 | 0.019 | 0.033 | 0.047 | 0.057 | 0.072 |
| 0.10 | 0.037 | 0.063 | 0.090 | 0.114 | 0.148 |
| 0.15 | 0.040 | 0.065 | 0.090 | 0.119 | 0.162 |
| 0.25 | 0.060 | 0.100 | 0.134 | 0.176 | 0.225 |
| 0.45 | 0.057 | 0.098 | 0.125 | 0.173 | 0.230 |
| 0.75 | 0.048 | 0.081 | 0.097 | 0.128 | 0.177 |
| 1.35 | 0.041 | 0.067 | 0.087 | 0.121 | 0.175 |
| 2.30 | 0.051 | 0.091 | 0.112 | 0.149 | 0.199 |
| 4.00 | 0.053 | 0.091 | 0.111 | 0.145 | 0.193 |
| 6.00 | 0.045 | 0.076 | 0.100 | 0.136 | 0.195 |
| 8.00 | 0.043 | 0.075 | 0.101 | 0.137 | 0.203 |
| 10.00 | 0.053 | 0.097 | 0.109 | 0.143 | 0.196 |
| 12.00 | 0.046 | 0.077 | 0.098 | 0.148 | 0.198 |
| 14.00 | 0.042 | 0.066 | 0.100 | 0.137 | 0.189 |
| 16.00 | 0.053 | 0.086 | 0.104 | 0.142 | 0.195 |

The mean squared displacement of Cu, in Å²:

| Time (ps) | 300 K | 500 K | 700 K | 875 K | 1075 K |
| --- | --- | --- | --- | --- | --- |
| 0.05 | 0.024 | 0.040 | 0.055 | 0.070 | 0.087 |
| 0.10 | 0.068 | 0.113 | 0.157 | 0.203 | 0.252 |
| 0.15 | 0.096 | 0.159 | 0.223 | 0.296 | 0.375 |
| 0.25 | 0.093 | 0.155 | 0.219 | 0.308 | 0.415 |
| 0.45 | 0.096 | 0.165 | 0.218 | 0.300 | 0.401 |
| 0.75 | 0.090 | 0.148 | 0.188 | 0.249 | 0.334 |
| 1.35 | 0.073 | 0.123 | 0.169 | 0.243 | 0.342 |
| 2.30 | 0.083 | 0.149 | 0.197 | 0.276 | 0.369 |
| 4.00 | 0.084 | 0.148 | 0.191 | 0.256 | 0.358 |
| 6.00 | 0.078 | 0.134 | 0.181 | 0.251 | 0.360 |
| 8.00 | 0.073 | 0.131 | 0.177 | 0.254 | 0.377 |
| 10.00 | 0.088 | 0.150 | 0.187 | 0.264 | 0.364 |
| 12.00 | 0.079 | 0.130 | 0.175 | 0.265 | 0.370 |
| 14.00 | 0.076 | 0.119 | 0.180 | 0.246 | 0.359 |
| 16.00 | 0.084 | 0.146 | 0.182 | 0.250 | 0.374 |

The mean squared displacement of Sr, in Å²:

| Time (ps) | 300 K | 500 K | 700 K | 875 K | 1075 K |
| --- | --- | --- | --- | --- | --- |
| 0.05 | 0.018 | 0.030 | 0.042 | 0.053 | 0.065 |
| 0.10 | 0.044 | 0.075 | 0.105 | 0.134 | 0.170 |
| 0.15 | 0.052 | 0.088 | 0.124 | 0.163 | 0.215 |
| 0.25 | 0.055 | 0.087 | 0.118 | 0.158 | 0.219 |
| 0.45 | 0.059 | 0.100 | 0.130 | 0.182 | 0.253 |
| 0.75 | 0.049 | 0.082 | 0.104 | 0.138 | 0.199 |
| 1.35 | 0.043 | 0.075 | 0.100 | 0.141 | 0.207 |
| 2.30 | 0.058 | 0.099 | 0.121 | 0.160 | 0.215 |
| 4.00 | 0.054 | 0.096 | 0.125 | 0.163 | 0.215 |
| 6.00 | 0.048 | 0.086 | 0.106 | 0.155 | 0.218 |
| 8.00 | 0.048 | 0.083 | 0.114 | 0.150 | 0.224 |
| 10.00 | 0.061 | 0.101 | 0.115 | 0.156 | 0.214 |
| 12.00 | 0.048 | 0.081 | 0.109 | 0.160 | 0.219 |
| 14.00 | 0.047 | 0.076 | 0.115 | 0.143 | 0.217 |
| 16.00 | 0.056 | 0.092 | 0.112 | 0.160 | 0.225 |

U is the variance of an atom's position along one direction, for the atoms that kept to one site, with their mean position over each picosecond within 1 Å of it, and B = 8π²U is the thermal factor that diffraction would measure. Their errors are from the scatter among copies of one site, and from how far the run was off its temperature, and are doubled, since the copies don't move independently. The counts and the furthest move compare an atom's mean position in the last picosecond with that in the first, so they leave out vibration and fast turning. D is a sixth of the slope of the mean squared displacement, between a tenth and four tenths of the run. It is resolved if it's over three times its error, from resampling the atoms, and ten atoms went beyond 2 Å, or if it's over twice its error and five went beyond 6 Å. The element then diffuses if two went beyond 6 Å, and otherwise D is an upper limit. Short of that, it changes place if any atom went beyond 2 Å, and strays if over a quarter of its atoms didn't keep to one site. Otherwise it vibrates, off its site if half its atoms ended over 0.5 Å from any.

| T (K) | Element | Atoms | Kept one site | Median from a site (Å) | U (Å²) | B (Å²) | Over 2 Å | Over 6 Å | Furthest (Å) | D (cm²/s) | Verdict |
| --- | --- | --- | --- | --- | --- | --- | --- | --- | --- | --- | --- |
| 300 | O | 128 | 128 | 0.02 | 0.0108 ± 0.0003 | 0.85 ± 0.03 | 0 | 0 | 0.1 | not resolved | vibrates |
| 300 | Co | 32 | 32 | 0.02 | 0.0078 ± 0.0003 | 0.62 ± 0.02 | 0 | 0 | 0.1 | not resolved | vibrates |
| 300 | Cu | 96 | 96 | 0.02 | 0.0133 ± 0.0004 | 1.05 ± 0.03 | 0 | 0 | 0.1 | not resolved | vibrates |
| 300 | Sr | 32 | 32 | 0.02 | 0.0085 ± 0.0003 | 0.67 ± 0.02 | 0 | 0 | 0.1 | not resolved | vibrates |
| 500 | O | 128 | 128 | 0.05 | 0.0180 ± 0.0005 | 1.42 ± 0.04 | 0 | 0 | 0.2 | not resolved | vibrates |
| 500 | Co | 32 | 32 | 0.04 | 0.0133 ± 0.0004 | 1.05 ± 0.03 | 0 | 0 | 0.1 | not resolved | vibrates |
| 500 | Cu | 96 | 96 | 0.05 | 0.0224 ± 0.0006 | 1.77 ± 0.05 | 0 | 0 | 0.2 | not resolved | vibrates |
| 500 | Sr | 32 | 32 | 0.04 | 0.0143 ± 0.0004 | 1.13 ± 0.03 | 0 | 0 | 0.1 | not resolved | vibrates |
| 700 | O | 128 | 128 | 0.05 | 0.0242 ± 0.0003 | 1.91 ± 0.03 | 0 | 0 | 0.2 | not resolved | vibrates |
| 700 | Co | 32 | 32 | 0.04 | 0.0173 ± 0.0003 | 1.36 ± 0.03 | 0 | 0 | 0.1 | not resolved | vibrates |
| 700 | Cu | 96 | 96 | 0.05 | 0.0303 ± 0.0005 | 2.39 ± 0.04 | 0 | 0 | 0.1 | not resolved | vibrates |
| 700 | Sr | 32 | 32 | 0.05 | 0.0189 ± 0.0003 | 1.49 ± 0.03 | 0 | 0 | 0.1 | not resolved | vibrates |
| 875 | O | 128 | 128 | 0.05 | 0.0332 ± 0.0005 | 2.62 ± 0.04 | 0 | 0 | 0.2 | not resolved | vibrates |
| 875 | Co | 32 | 32 | 0.05 | 0.0232 ± 0.0005 | 1.83 ± 0.04 | 0 | 0 | 0.2 | not resolved | vibrates |
| 875 | Cu | 96 | 95 | 0.06 | 0.0420 ± 0.0007 | 3.32 ± 0.06 | 0 | 0 | 0.2 | not resolved | vibrates |
| 875 | Sr | 32 | 32 | 0.04 | 0.0254 ± 0.0004 | 2.01 ± 0.03 | 0 | 0 | 0.2 | not resolved | vibrates |
| 1075 | O | 128 | 118 | 0.09 | 0.0462 ± 0.0017 | 3.65 ± 0.13 | 0 | 0 | 1.9 | not resolved | vibrates |
| 1075 | Co | 32 | 32 | 0.08 | 0.0325 ± 0.0021 | 2.57 ± 0.17 | 0 | 0 | 0.3 | not resolved | vibrates |
| 1075 | Cu | 96 | 90 | 0.10 | 0.0579 ± 0.0021 | 4.57 ± 0.17 | 0 | 0 | 1.2 | not resolved | vibrates |
| 1075 | Sr | 32 | 32 | 0.09 | 0.0365 ± 0.0019 | 2.88 ± 0.15 | 0 | 0 | 0.5 | not resolved | vibrates |

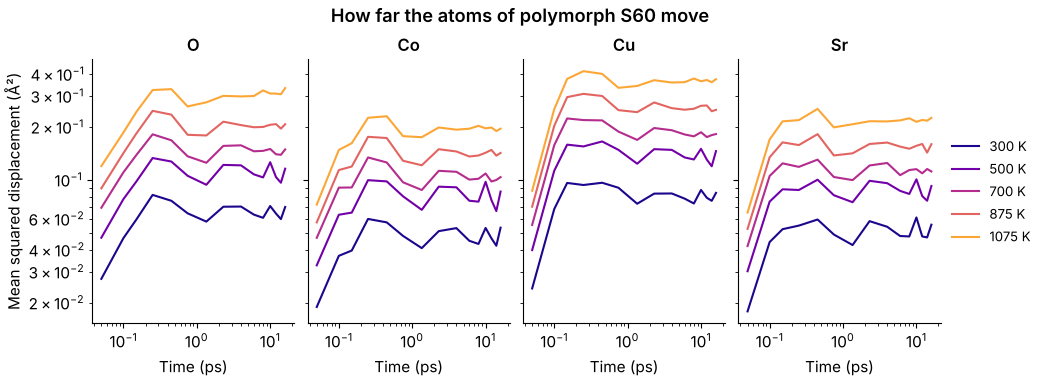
Each element's mean squared displacement against time in polymorph S60, with no defects put in. A level line is bounded motion, such as vibration or a group's turning, and one that keeps rising is hopping, diffusion or the sliding of layers or chains.

### Radial distributions

g(r) is the density of one element's atoms at a distance r from another's, over their mean density. It was gathered in the mean cell in steps of 0.05 Å, and is printed in steps of 0.1 Å from the first that isn't empty.

At 300 K:

| r (Å) | O–O | O–Co | O–Cu | O–Sr | Co–Co | Co–Cu | Co–Sr | Cu–Cu | Cu–Sr | Sr–Sr |
| --- | --- | --- | --- | --- | --- | --- | --- | --- | --- | --- |
| 1.65 | 0 | 0 | 0.01 | 0 | 0 | 0 | 0 | 0 | 0 | 0 |
| 1.75 | 0 | 2.98 | 2.32 | 0 | 0 | 0 | 0 | 0 | 0 | 0 |
| 1.85 | 0 | 19.03 | 10.28 | 0 | 0 | 0 | 0 | 0 | 0 | 0 |
| 1.95 | 0 | 6.79 | 2.14 | 0 | 0 | 0 | 0 | 0 | 0 | 0 |
| 2.05 | 0 | 0.33 | 0.07 | 0 | 0 | 0 | 0 | 0 | 0 | 0 |
| 2.15 | 0 | 0 | 0 | 0 | 0 | 0 | 0 | 0 | 0 | 0 |
| 2.25 | 0 | 0 | 0 | 0.14 | 0 | 0 | 0 | 0 | 0 | 0 |
| 2.35 | 0.02 | 0 | 0 | 3.40 | 0 | 0 | 0 | 0.03 | 0 | 0 |
| 2.45 | 0.41 | 0 | 0 | 10.90 | 0 | 0.02 | 0 | 0.64 | 0 | 0 |
| 2.55 | 2.24 | 0 | 0 | 7.83 | 0 | 0.48 | 0 | 2.55 | 0 | 0 |
| 2.65 | 2.92 | 0 | 0 | 2.04 | 0 | 3.37 | 0 | 3.56 | 0 | 0 |
| 2.75 | 1.44 | 0 | 0.02 | 0.25 | 0 | 6.83 | 0 | 2.83 | 0 | 0 |
| 2.85 | 0.25 | 0 | 0.10 | 0.02 | 0 | 4.94 | 0 | 1.57 | 0 | 0 |
| 2.95 | 0.04 | 0 | 0.37 | 0 | 0 | 1.68 | 0 | 0.89 | 0.02 | 0 |
| 3.05 | 0.14 | 0 | 0.96 | 0 | 0 | 0.20 | 0 | 0.53 | 0.13 | 0 |
| 3.15 | 0.41 | 0 | 1.66 | 0 | 0 | 0.15 | 0.03 | 0.74 | 0.55 | 0 |
| 3.25 | 0.60 | 0 | 2.02 | 0 | 0 | 1.18 | 0.80 | 1.30 | 1.17 | 0 |
| 3.35 | 0.72 | 0 | 1.86 | 0 | 0 | 2.82 | 5.05 | 1.96 | 1.73 | 0 |
| 3.45 | 1.03 | 0 | 1.50 | 0.01 | 0 | 2.03 | 8.07 | 2.14 | 2.86 | 0.01 |
| 3.55 | 1.72 | 0.01 | 1.07 | 0.05 | 0 | 0.95 | 2.92 | 1.67 | 4.16 | 0.42 |
| 3.65 | 3.30 | 0.07 | 0.82 | 0.22 | 0 | 1.26 | 0.93 | 0.95 | 4.79 | 2.27 |
| 3.75 | 2.52 | 0.31 | 0.94 | 0.59 | 0 | 1.76 | 2.69 | 0.44 | 4.17 | 5.90 |
| 3.85 | 0.72 | 0.61 | 1.26 | 0.86 | 0 | 2.01 | 4.99 | 0.24 | 2.59 | 4.36 |
| 3.95 | 0.34 | 0.95 | 1.53 | 0.85 | 0 | 1.66 | 4.00 | 0.33 | 1.13 | 1.14 |
| 4.05 | 0.42 | 1.05 | 1.49 | 0.54 | 0 | 0.96 | 1.14 | 0.57 | 0.54 | 0.12 |
| 4.15 | 0.44 | 1.32 | 1.22 | 0.19 | 0 | 0.36 | 0.12 | 0.66 | 0.50 | 0 |
| 4.25 | 0.74 | 1.81 | 1.40 | 0.09 | 0 | 0.10 | 0 | 0.55 | 0.46 | 0 |
| 4.35 | 1.16 | 1.94 | 1.90 | 0.19 | 0.01 | 0.01 | 0 | 0.28 | 0.30 | 0 |
| 4.45 | 1.45 | 1.78 | 1.77 | 0.54 | 0 | 0 | 0 | 0.11 | 0.17 | 0 |
| 4.55 | 1.41 | 1.68 | 1.24 | 0.99 | 0.22 | 0.01 | 0 | 0.03 | 0.13 | 0 |
| 4.65 | 1.56 | 1.44 | 0.92 | 1.36 | 1.05 | 0.06 | 0 | 0.07 | 0.28 | 0 |
| 4.75 | 1.63 | 1.04 | 0.62 | 1.67 | 2.70 | 0.22 | 0 | 0.32 | 0.56 | 0 |
| 4.85 | 1.46 | 0.86 | 0.47 | 1.95 | 2.96 | 0.55 | 0 | 0.82 | 0.80 | 0 |
| 4.95 | 1.12 | 1.10 | 0.51 | 2.27 | 1.49 | 0.92 | 0 | 1.16 | 0.88 | 0 |
| 5.05 | 0.99 | 1.77 | 0.72 | 1.63 | 0.41 | 1.02 | 0 | 1.17 | 0.82 | 0 |
| 5.15 | 0.84 | 1.92 | 0.87 | 1.20 | 0.58 | 0.88 | 0 | 0.90 | 0.53 | 0 |
| 5.25 | 0.71 | 1.22 | 0.87 | 1.51 | 1.40 | 0.95 | 0 | 0.67 | 0.49 | 0 |
| 5.35 | 0.73 | 0.75 | 0.70 | 2.05 | 2.12 | 1.29 | 0.05 | 0.58 | 0.89 | 0 |
| 5.45 | 0.75 | 0.76 | 0.58 | 1.92 | 1.85 | 1.64 | 0.38 | 0.69 | 1.88 | 0.03 |
| 5.55 | 0.70 | 0.92 | 0.54 | 1.34 | 1.55 | 1.90 | 0.82 | 1.13 | 2.69 | 0.14 |
| 5.65 | 0.53 | 1.00 | 0.59 | 0.68 | 2.30 | 1.59 | 1.12 | 1.60 | 2.79 | 0.72 |
| 5.75 | 0.34 | 0.99 | 0.65 | 0.24 | 3.50 | 1.04 | 0.65 | 1.77 | 2.32 | 2.12 |
| 5.85 | 0.32 | 0.98 | 0.67 | 0.13 | 3.33 | 0.53 | 0.23 | 1.78 | 1.75 | 3.25 |
| 5.95 | 0.43 | 0.97 | 0.72 | 0.29 | 1.78 | 0.21 | 0.43 | 1.68 | 1.29 | 3.30 |

At 500 K:

| r (Å) | O–O | O–Co | O–Cu | O–Sr | Co–Co | Co–Cu | Co–Sr | Cu–Cu | Cu–Sr | Sr–Sr |
| --- | --- | --- | --- | --- | --- | --- | --- | --- | --- | --- |
| 1.65 | 0 | 0.05 | 0.03 | 0 | 0 | 0 | 0 | 0 | 0 | 0 |
| 1.75 | 0 | 3.95 | 2.78 | 0 | 0 | 0 | 0 | 0 | 0 | 0 |
| 1.85 | 0 | 16.27 | 8.75 | 0 | 0 | 0 | 0 | 0 | 0 | 0 |
| 1.95 | 0 | 7.82 | 2.93 | 0 | 0 | 0 | 0 | 0 | 0 | 0 |
| 2.05 | 0 | 0.94 | 0.28 | 0 | 0 | 0 | 0 | 0 | 0 | 0 |
| 2.15 | 0 | 0.05 | 0.01 | 0.01 | 0 | 0 | 0 | 0 | 0 | 0 |
| 2.25 | 0 | 0 | 0 | 0.49 | 0 | 0 | 0 | 0.02 | 0 | 0 |
| 2.35 | 0.07 | 0 | 0 | 4.19 | 0 | 0.01 | 0 | 0.22 | 0 | 0 |
| 2.45 | 0.58 | 0 | 0 | 9.07 | 0 | 0.17 | 0 | 1.05 | 0 | 0 |
| 2.55 | 2.00 | 0 | 0.01 | 7.20 | 0 | 1.11 | 0 | 2.27 | 0 | 0 |
| 2.65 | 2.54 | 0 | 0.02 | 2.90 | 0 | 3.49 | 0 | 2.99 | 0 | 0 |
| 2.75 | 1.55 | 0 | 0.08 | 0.62 | 0 | 5.41 | 0 | 2.67 | 0 | 0 |
| 2.85 | 0.50 | 0 | 0.20 | 0.09 | 0 | 4.47 | 0 | 1.59 | 0.02 | 0 |
| 2.95 | 0.11 | 0 | 0.49 | 0.01 | 0 | 2.17 | 0 | 1.12 | 0.08 | 0 |
| 3.05 | 0.19 | 0 | 0.96 | 0 | 0 | 0.63 | 0.01 | 0.89 | 0.27 | 0 |
| 3.15 | 0.39 | 0 | 1.49 | 0 | 0 | 0.39 | 0.13 | 0.97 | 0.65 | 0 |
| 3.25 | 0.62 | 0 | 1.77 | 0 | 0 | 1.30 | 1.23 | 1.27 | 1.16 | 0 |
| 3.35 | 0.76 | 0 | 1.77 | 0.01 | 0 | 2.46 | 4.71 | 1.64 | 1.94 | 0 |
| 3.45 | 1.02 | 0.01 | 1.48 | 0.04 | 0 | 2.01 | 6.56 | 1.75 | 2.87 | 0.11 |
| 3.55 | 1.69 | 0.04 | 1.21 | 0.12 | 0 | 1.34 | 3.81 | 1.49 | 3.77 | 0.86 |
| 3.65 | 2.88 | 0.14 | 1.03 | 0.31 | 0 | 1.22 | 1.89 | 1.04 | 4.24 | 2.51 |
| 3.75 | 2.46 | 0.35 | 1.00 | 0.53 | 0 | 1.55 | 2.75 | 0.63 | 3.88 | 4.40 |
| 3.85 | 1.09 | 0.61 | 1.24 | 0.72 | 0 | 1.78 | 4.13 | 0.46 | 2.77 | 3.92 |
| 3.95 | 0.42 | 0.84 | 1.38 | 0.68 | 0 | 1.45 | 3.33 | 0.39 | 1.46 | 1.80 |
| 4.05 | 0.38 | 1.02 | 1.39 | 0.51 | 0 | 1.06 | 1.65 | 0.51 | 0.75 | 0.53 |
| 4.15 | 0.48 | 1.42 | 1.34 | 0.29 | 0 | 0.55 | 0.48 | 0.55 | 0.46 | 0.08 |
| 4.25 | 0.74 | 1.72 | 1.46 | 0.18 | 0 | 0.19 | 0.10 | 0.46 | 0.42 | 0 |
| 4.35 | 1.09 | 1.83 | 1.73 | 0.26 | 0.01 | 0.07 | 0.01 | 0.34 | 0.33 | 0 |
| 4.45 | 1.41 | 1.75 | 1.69 | 0.55 | 0.08 | 0.02 | 0 | 0.18 | 0.25 | 0 |
| 4.55 | 1.49 | 1.62 | 1.26 | 0.96 | 0.43 | 0.04 | 0 | 0.11 | 0.22 | 0 |
| 4.65 | 1.54 | 1.39 | 0.92 | 1.30 | 1.20 | 0.11 | 0 | 0.17 | 0.40 | 0 |
| 4.75 | 1.53 | 1.14 | 0.70 | 1.69 | 2.33 | 0.30 | 0 | 0.46 | 0.53 | 0 |
| 4.85 | 1.38 | 0.99 | 0.54 | 1.95 | 2.68 | 0.53 | 0 | 0.76 | 0.72 | 0 |
| 4.95 | 1.23 | 1.16 | 0.56 | 2.04 | 1.45 | 0.79 | 0 | 1.01 | 0.79 | 0 |
| 5.05 | 0.96 | 1.65 | 0.72 | 1.67 | 0.70 | 0.90 | 0 | 1.00 | 0.71 | 0 |
| 5.15 | 0.83 | 1.79 | 0.83 | 1.40 | 0.70 | 0.97 | 0 | 0.88 | 0.62 | 0 |
| 5.25 | 0.75 | 1.30 | 0.80 | 1.56 | 1.30 | 1.06 | 0.03 | 0.75 | 0.67 | 0 |
| 5.35 | 0.72 | 0.88 | 0.72 | 1.86 | 1.71 | 1.28 | 0.16 | 0.71 | 1.07 | 0.02 |
| 5.45 | 0.72 | 0.79 | 0.63 | 1.75 | 1.86 | 1.55 | 0.43 | 0.86 | 1.75 | 0.14 |
| 5.55 | 0.71 | 0.86 | 0.59 | 1.33 | 2.04 | 1.65 | 0.71 | 1.10 | 2.37 | 0.43 |
| 5.65 | 0.52 | 0.98 | 0.61 | 0.80 | 2.44 | 1.54 | 0.94 | 1.45 | 2.46 | 1.00 |
| 5.75 | 0.41 | 0.99 | 0.62 | 0.37 | 3.04 | 1.10 | 0.61 | 1.72 | 2.32 | 1.99 |
| 5.85 | 0.37 | 0.99 | 0.66 | 0.24 | 2.84 | 0.63 | 0.40 | 1.73 | 1.80 | 2.59 |
| 5.95 | 0.46 | 0.94 | 0.76 | 0.33 | 2.05 | 0.32 | 0.66 | 1.76 | 1.40 | 2.88 |

At 700 K:

| r (Å) | O–O | O–Co | O–Cu | O–Sr | Co–Co | Co–Cu | Co–Sr | Cu–Cu | Cu–Sr | Sr–Sr |
| --- | --- | --- | --- | --- | --- | --- | --- | --- | --- | --- |
| 1.65 | 0 | 0.18 | 0.14 | 0 | 0 | 0 | 0 | 0 | 0 | 0 |
| 1.75 | 0 | 5.04 | 3.11 | 0 | 0 | 0 | 0 | 0 | 0 | 0 |
| 1.85 | 0 | 13.88 | 7.55 | 0 | 0 | 0 | 0 | 0 | 0 | 0 |
| 1.95 | 0 | 8.00 | 3.33 | 0 | 0 | 0 | 0 | 0 | 0 | 0 |
| 2.05 | 0 | 1.73 | 0.58 | 0 | 0 | 0 | 0 | 0 | 0 | 0 |
| 2.15 | 0 | 0.26 | 0.07 | 0.07 | 0 | 0 | 0 | 0.01 | 0 | 0 |
| 2.25 | 0.01 | 0.03 | 0.01 | 0.98 | 0 | 0 | 0 | 0.07 | 0 | 0 |
| 2.35 | 0.12 | 0 | 0 | 4.42 | 0 | 0.02 | 0 | 0.39 | 0 | 0 |
| 2.45 | 0.71 | 0 | 0.01 | 7.58 | 0 | 0.38 | 0 | 1.20 | 0 | 0 |
| 2.55 | 1.85 | 0 | 0.02 | 6.53 | 0 | 1.47 | 0 | 2.27 | 0 | 0 |
| 2.65 | 2.30 | 0 | 0.06 | 3.28 | 0 | 3.27 | 0 | 2.62 | 0 | 0 |
| 2.75 | 1.52 | 0 | 0.11 | 1.18 | 0 | 4.68 | 0 | 2.32 | 0 | 0 |
| 2.85 | 0.64 | 0 | 0.27 | 0.37 | 0 | 4.04 | 0 | 1.67 | 0.04 | 0 |
| 2.95 | 0.24 | 0 | 0.56 | 0.09 | 0 | 2.50 | 0 | 1.25 | 0.18 | 0 |
| 3.05 | 0.28 | 0 | 0.94 | 0.02 | 0 | 1.08 | 0.02 | 1.11 | 0.34 | 0 |
| 3.15 | 0.42 | 0 | 1.37 | 0.01 | 0 | 0.62 | 0.30 | 1.12 | 0.76 | 0 |
| 3.25 | 0.58 | 0 | 1.64 | 0.02 | 0 | 1.28 | 1.64 | 1.29 | 1.30 | 0 |
| 3.35 | 0.76 | 0.01 | 1.67 | 0.05 | 0 | 2.13 | 4.42 | 1.48 | 2.01 | 0.01 |
| 3.45 | 0.99 | 0.02 | 1.48 | 0.08 | 0 | 2.04 | 5.19 | 1.43 | 2.87 | 0.16 |
| 3.55 | 1.65 | 0.08 | 1.26 | 0.19 | 0 | 1.51 | 3.99 | 1.37 | 3.48 | 0.90 |
| 3.65 | 2.51 | 0.17 | 1.12 | 0.36 | 0 | 1.33 | 2.89 | 1.08 | 3.93 | 2.22 |
| 3.75 | 2.34 | 0.35 | 1.08 | 0.55 | 0 | 1.47 | 3.07 | 0.76 | 3.44 | 3.60 |
| 3.85 | 1.30 | 0.54 | 1.20 | 0.64 | 0 | 1.46 | 3.70 | 0.59 | 2.69 | 3.45 |
| 3.95 | 0.63 | 0.79 | 1.30 | 0.54 | 0 | 1.31 | 3.01 | 0.47 | 1.76 | 2.35 |
| 4.05 | 0.50 | 1.11 | 1.36 | 0.51 | 0 | 1.05 | 1.70 | 0.49 | 0.93 | 1.05 |
| 4.15 | 0.56 | 1.36 | 1.37 | 0.31 | 0 | 0.68 | 0.75 | 0.51 | 0.58 | 0.34 |
| 4.25 | 0.76 | 1.70 | 1.48 | 0.24 | 0.02 | 0.31 | 0.15 | 0.42 | 0.39 | 0.04 |
| 4.35 | 1.08 | 1.81 | 1.64 | 0.30 | 0.05 | 0.18 | 0.03 | 0.34 | 0.34 | 0 |
| 4.45 | 1.30 | 1.68 | 1.61 | 0.49 | 0.14 | 0.07 | 0 | 0.20 | 0.32 | 0 |
| 4.55 | 1.42 | 1.59 | 1.29 | 0.85 | 0.57 | 0.08 | 0 | 0.20 | 0.32 | 0 |
| 4.65 | 1.49 | 1.42 | 0.97 | 1.29 | 1.29 | 0.16 | 0 | 0.28 | 0.42 | 0 |
| 4.75 | 1.50 | 1.13 | 0.74 | 1.67 | 2.09 | 0.29 | 0 | 0.45 | 0.56 | 0 |
| 4.85 | 1.38 | 1.10 | 0.61 | 1.94 | 2.10 | 0.52 | 0 | 0.74 | 0.72 | 0 |
| 4.95 | 1.18 | 1.20 | 0.62 | 1.95 | 1.55 | 0.77 | 0 | 0.90 | 0.76 | 0 |
| 5.05 | 1.02 | 1.54 | 0.71 | 1.71 | 1.04 | 0.89 | 0 | 0.96 | 0.72 | 0 |
| 5.15 | 0.86 | 1.60 | 0.76 | 1.57 | 0.79 | 0.97 | 0.02 | 0.90 | 0.69 | 0 |
| 5.25 | 0.79 | 1.31 | 0.76 | 1.59 | 1.12 | 1.13 | 0.06 | 0.78 | 0.75 | 0.02 |
| 5.35 | 0.75 | 1.03 | 0.73 | 1.70 | 1.57 | 1.32 | 0.21 | 0.75 | 1.13 | 0.08 |
| 5.45 | 0.74 | 0.88 | 0.66 | 1.62 | 1.94 | 1.46 | 0.43 | 0.90 | 1.61 | 0.23 |
| 5.55 | 0.66 | 0.87 | 0.62 | 1.33 | 2.16 | 1.53 | 0.72 | 1.14 | 2.09 | 0.61 |
| 5.65 | 0.56 | 0.95 | 0.63 | 0.88 | 2.34 | 1.37 | 0.83 | 1.38 | 2.33 | 1.15 |
| 5.75 | 0.45 | 0.99 | 0.64 | 0.49 | 2.56 | 1.03 | 0.60 | 1.62 | 2.19 | 1.79 |
| 5.85 | 0.42 | 1.01 | 0.69 | 0.33 | 2.83 | 0.72 | 0.51 | 1.70 | 1.82 | 2.55 |
| 5.95 | 0.50 | 0.97 | 0.76 | 0.36 | 2.36 | 0.45 | 0.75 | 1.65 | 1.43 | 2.65 |

At 875 K:

| r (Å) | O–O | O–Co | O–Cu | O–Sr | Co–Co | Co–Cu | Co–Sr | Cu–Cu | Cu–Sr | Sr–Sr |
| --- | --- | --- | --- | --- | --- | --- | --- | --- | --- | --- |
| 1.65 | 0 | 0.36 | 0.18 | 0 | 0 | 0 | 0 | 0 | 0 | 0 |
| 1.75 | 0 | 5.25 | 3.26 | 0 | 0 | 0 | 0 | 0 | 0 | 0 |
| 1.85 | 0 | 12.73 | 6.82 | 0 | 0 | 0 | 0 | 0 | 0 | 0 |
| 1.95 | 0 | 8.10 | 3.57 | 0 | 0 | 0 | 0 | 0 | 0 | 0 |
| 2.05 | 0 | 2.21 | 0.80 | 0 | 0 | 0 | 0 | 0 | 0 | 0 |
| 2.15 | 0 | 0.38 | 0.15 | 0.08 | 0 | 0 | 0 | 0.01 | 0 | 0 |
| 2.25 | 0.01 | 0.09 | 0.03 | 1.33 | 0 | 0.01 | 0 | 0.10 | 0 | 0 |
| 2.35 | 0.14 | 0.02 | 0.02 | 4.53 | 0 | 0.10 | 0 | 0.45 | 0 | 0 |
| 2.45 | 0.79 | 0 | 0.02 | 6.86 | 0 | 0.50 | 0 | 1.36 | 0 | 0 |
| 2.55 | 1.71 | 0 | 0.05 | 5.68 | 0 | 1.51 | 0 | 2.11 | 0 | 0 |
| 2.65 | 2.20 | 0 | 0.10 | 3.54 | 0 | 3.07 | 0 | 2.50 | 0 | 0 |
| 2.75 | 1.45 | 0 | 0.21 | 1.57 | 0 | 4.06 | 0 | 2.25 | 0.01 | 0 |
| 2.85 | 0.73 | 0 | 0.38 | 0.61 | 0 | 3.69 | 0 | 1.78 | 0.07 | 0 |
| 2.95 | 0.37 | 0 | 0.60 | 0.22 | 0 | 2.64 | 0.01 | 1.46 | 0.19 | 0 |
| 3.05 | 0.29 | 0 | 0.91 | 0.05 | 0 | 1.51 | 0.08 | 1.24 | 0.44 | 0 |
| 3.15 | 0.40 | 0 | 1.28 | 0.03 | 0 | 1.12 | 0.55 | 1.14 | 0.76 | 0 |
| 3.25 | 0.59 | 0.01 | 1.47 | 0.03 | 0 | 1.47 | 1.86 | 1.26 | 1.39 | 0.02 |
| 3.35 | 0.75 | 0.02 | 1.56 | 0.07 | 0 | 1.94 | 3.80 | 1.35 | 2.00 | 0.13 |
| 3.45 | 1.02 | 0.04 | 1.48 | 0.12 | 0 | 1.97 | 4.91 | 1.29 | 2.64 | 0.37 |
| 3.55 | 1.69 | 0.11 | 1.30 | 0.19 | 0 | 1.57 | 4.27 | 1.18 | 3.34 | 1.19 |
| 3.65 | 2.32 | 0.19 | 1.19 | 0.33 | 0 | 1.34 | 3.15 | 1.02 | 3.70 | 2.43 |
| 3.75 | 2.12 | 0.32 | 1.14 | 0.44 | 0 | 1.38 | 3.07 | 0.82 | 3.23 | 3.20 |
| 3.85 | 1.41 | 0.56 | 1.18 | 0.44 | 0 | 1.34 | 3.19 | 0.68 | 2.72 | 3.20 |
| 3.95 | 0.75 | 0.82 | 1.25 | 0.56 | 0 | 1.21 | 2.70 | 0.54 | 1.78 | 1.94 |
| 4.05 | 0.59 | 1.09 | 1.37 | 0.49 | 0 | 0.98 | 1.86 | 0.54 | 1.14 | 1.14 |
| 4.15 | 0.62 | 1.35 | 1.36 | 0.37 | 0 | 0.68 | 0.96 | 0.44 | 0.71 | 0.43 |
| 4.25 | 0.84 | 1.63 | 1.46 | 0.36 | 0 | 0.44 | 0.38 | 0.42 | 0.46 | 0.17 |
| 4.35 | 1.05 | 1.69 | 1.62 | 0.39 | 0.09 | 0.23 | 0.13 | 0.32 | 0.36 | 0.04 |
| 4.45 | 1.26 | 1.62 | 1.49 | 0.61 | 0.21 | 0.15 | 0.02 | 0.29 | 0.34 | 0 |
| 4.55 | 1.39 | 1.52 | 1.27 | 0.86 | 0.66 | 0.14 | 0.01 | 0.30 | 0.37 | 0 |
| 4.65 | 1.47 | 1.39 | 0.98 | 1.23 | 1.15 | 0.23 | 0 | 0.35 | 0.38 | 0 |
| 4.75 | 1.40 | 1.24 | 0.82 | 1.57 | 1.68 | 0.36 | 0 | 0.52 | 0.50 | 0 |
| 4.85 | 1.34 | 1.23 | 0.71 | 1.81 | 1.94 | 0.52 | 0 | 0.69 | 0.62 | 0 |
| 4.95 | 1.18 | 1.37 | 0.67 | 1.95 | 1.71 | 0.70 | 0 | 0.80 | 0.64 | 0.01 |
| 5.05 | 1.03 | 1.50 | 0.70 | 1.76 | 1.28 | 0.84 | 0 | 0.89 | 0.72 | 0 |
| 5.15 | 0.90 | 1.49 | 0.76 | 1.63 | 1.17 | 0.98 | 0.02 | 0.85 | 0.81 | 0.03 |
| 5.25 | 0.79 | 1.30 | 0.70 | 1.62 | 1.21 | 1.12 | 0.07 | 0.85 | 1.00 | 0.04 |
| 5.35 | 0.76 | 1.02 | 0.68 | 1.62 | 1.54 | 1.25 | 0.15 | 0.89 | 1.22 | 0.17 |
| 5.45 | 0.70 | 0.89 | 0.65 | 1.55 | 1.75 | 1.36 | 0.31 | 0.97 | 1.67 | 0.39 |
| 5.55 | 0.65 | 0.90 | 0.66 | 1.22 | 1.86 | 1.41 | 0.56 | 1.13 | 1.93 | 0.63 |
| 5.65 | 0.59 | 0.91 | 0.65 | 0.91 | 2.41 | 1.25 | 0.66 | 1.36 | 2.13 | 1.07 |
| 5.75 | 0.51 | 0.93 | 0.68 | 0.61 | 2.40 | 1.08 | 0.76 | 1.45 | 2.05 | 1.67 |
| 5.85 | 0.49 | 0.99 | 0.73 | 0.44 | 2.72 | 0.81 | 0.74 | 1.56 | 1.86 | 2.14 |
| 5.95 | 0.56 | 0.94 | 0.82 | 0.42 | 2.41 | 0.56 | 1.11 | 1.56 | 1.49 | 2.38 |

At 1075 K:

| r (Å) | O–O | O–Co | O–Cu | O–Sr | Co–Co | Co–Cu | Co–Sr | Cu–Cu | Cu–Sr | Sr–Sr |
| --- | --- | --- | --- | --- | --- | --- | --- | --- | --- | --- |
| 1.55 | 0 | 0.01 | 0 | 0 | 0 | 0 | 0 | 0 | 0 | 0 |
| 1.65 | 0 | 0.53 | 0.30 | 0 | 0 | 0 | 0 | 0 | 0 | 0 |
| 1.75 | 0 | 5.78 | 3.25 | 0 | 0 | 0 | 0 | 0 | 0 | 0 |
| 1.85 | 0 | 11.15 | 6.08 | 0 | 0 | 0 | 0 | 0 | 0 | 0 |
| 1.95 | 0 | 7.56 | 3.61 | 0 | 0 | 0 | 0 | 0 | 0 | 0 |
| 2.05 | 0 | 2.75 | 1.21 | 0 | 0 | 0 | 0 | 0 | 0 | 0 |
| 2.15 | 0 | 0.69 | 0.30 | 0.29 | 0 | 0 | 0 | 0.03 | 0 | 0 |
| 2.25 | 0.04 | 0.22 | 0.13 | 1.69 | 0 | 0.05 | 0 | 0.16 | 0 | 0 |
| 2.35 | 0.22 | 0.05 | 0.06 | 4.38 | 0 | 0.15 | 0 | 0.74 | 0 | 0 |
| 2.45 | 0.75 | 0.03 | 0.09 | 6.00 | 0 | 0.66 | 0 | 1.41 | 0 | 0 |
| 2.55 | 1.50 | 0.01 | 0.09 | 5.31 | 0 | 1.64 | 0 | 1.90 | 0.01 | 0 |
| 2.65 | 1.77 | 0.01 | 0.17 | 3.38 | 0 | 2.57 | 0 | 2.17 | 0.01 | 0 |
| 2.75 | 1.45 | 0.01 | 0.26 | 1.79 | 0 | 3.25 | 0 | 2.14 | 0.05 | 0 |
| 2.85 | 0.90 | 0 | 0.40 | 0.81 | 0 | 3.34 | 0 | 1.84 | 0.14 | 0 |
| 2.95 | 0.61 | 0.01 | 0.63 | 0.44 | 0 | 2.81 | 0.04 | 1.61 | 0.33 | 0 |
| 3.05 | 0.47 | 0.01 | 0.87 | 0.22 | 0 | 1.92 | 0.17 | 1.28 | 0.67 | 0.01 |
| 3.15 | 0.55 | 0.02 | 1.12 | 0.13 | 0 | 1.61 | 0.73 | 1.31 | 1.05 | 0 |
| 3.25 | 0.67 | 0.02 | 1.34 | 0.09 | 0 | 1.64 | 2.06 | 1.18 | 1.57 | 0.02 |
| 3.35 | 0.82 | 0.09 | 1.42 | 0.13 | 0 | 1.96 | 3.72 | 1.13 | 2.11 | 0.17 |
| 3.45 | 1.04 | 0.08 | 1.37 | 0.21 | 0 | 1.89 | 4.57 | 1.13 | 2.61 | 0.41 |
| 3.55 | 1.58 | 0.18 | 1.33 | 0.26 | 0 | 1.60 | 4.24 | 1.01 | 2.97 | 1.26 |
| 3.65 | 2.09 | 0.28 | 1.28 | 0.31 | 0 | 1.43 | 3.48 | 0.91 | 3.22 | 2.00 |
| 3.75 | 1.98 | 0.44 | 1.27 | 0.42 | 0 | 1.26 | 3.17 | 0.79 | 2.97 | 2.68 |
| 3.85 | 1.39 | 0.57 | 1.21 | 0.45 | 0 | 1.07 | 2.80 | 0.75 | 2.43 | 2.81 |
| 3.95 | 0.92 | 0.77 | 1.27 | 0.45 | 0 | 1.08 | 2.37 | 0.62 | 1.76 | 2.22 |
| 4.05 | 0.72 | 1.01 | 1.33 | 0.44 | 0 | 0.86 | 1.71 | 0.53 | 1.30 | 1.39 |
| 4.15 | 0.76 | 1.20 | 1.35 | 0.43 | 0.01 | 0.66 | 1.11 | 0.46 | 0.85 | 0.65 |
| 4.25 | 0.84 | 1.51 | 1.39 | 0.42 | 0.02 | 0.49 | 0.52 | 0.47 | 0.57 | 0.35 |
| 4.35 | 1.01 | 1.69 | 1.45 | 0.49 | 0.12 | 0.38 | 0.25 | 0.39 | 0.43 | 0.08 |
| 4.45 | 1.15 | 1.59 | 1.37 | 0.64 | 0.27 | 0.29 | 0.08 | 0.38 | 0.44 | 0.06 |
| 4.55 | 1.31 | 1.57 | 1.25 | 0.83 | 0.61 | 0.30 | 0.04 | 0.41 | 0.41 | 0.01 |
| 4.65 | 1.34 | 1.41 | 1.02 | 1.16 | 0.93 | 0.31 | 0.01 | 0.48 | 0.52 | 0.01 |
| 4.75 | 1.33 | 1.35 | 0.86 | 1.49 | 1.34 | 0.43 | 0.01 | 0.58 | 0.52 | 0.01 |
| 4.85 | 1.25 | 1.33 | 0.77 | 1.70 | 1.68 | 0.54 | 0.01 | 0.72 | 0.60 | 0.01 |
| 4.95 | 1.14 | 1.27 | 0.75 | 1.87 | 1.61 | 0.68 | 0.01 | 0.84 | 0.69 | 0.01 |
| 5.05 | 1.02 | 1.45 | 0.75 | 1.78 | 1.43 | 0.86 | 0.02 | 0.83 | 0.74 | 0.06 |
| 5.15 | 0.90 | 1.35 | 0.74 | 1.65 | 1.52 | 1.01 | 0.05 | 0.87 | 0.81 | 0.09 |
| 5.25 | 0.85 | 1.28 | 0.72 | 1.59 | 1.39 | 1.16 | 0.10 | 0.89 | 1.03 | 0.12 |
| 5.35 | 0.75 | 1.11 | 0.72 | 1.51 | 1.62 | 1.20 | 0.21 | 0.97 | 1.25 | 0.23 |
| 5.45 | 0.74 | 0.92 | 0.72 | 1.42 | 2.08 | 1.26 | 0.30 | 1.07 | 1.54 | 0.53 |
| 5.55 | 0.67 | 0.89 | 0.71 | 1.19 | 2.23 | 1.26 | 0.50 | 1.14 | 1.73 | 0.76 |
| 5.65 | 0.64 | 0.91 | 0.71 | 0.94 | 2.21 | 1.16 | 0.68 | 1.26 | 1.93 | 1.21 |
| 5.75 | 0.61 | 0.93 | 0.74 | 0.71 | 2.33 | 1.00 | 0.70 | 1.41 | 1.85 | 1.62 |
| 5.85 | 0.63 | 0.91 | 0.76 | 0.60 | 2.43 | 0.80 | 0.83 | 1.47 | 1.71 | 1.96 |
| 5.95 | 0.68 | 0.96 | 0.85 | 0.57 | 2.58 | 0.61 | 1.12 | 1.51 | 1.48 | 2.45 |

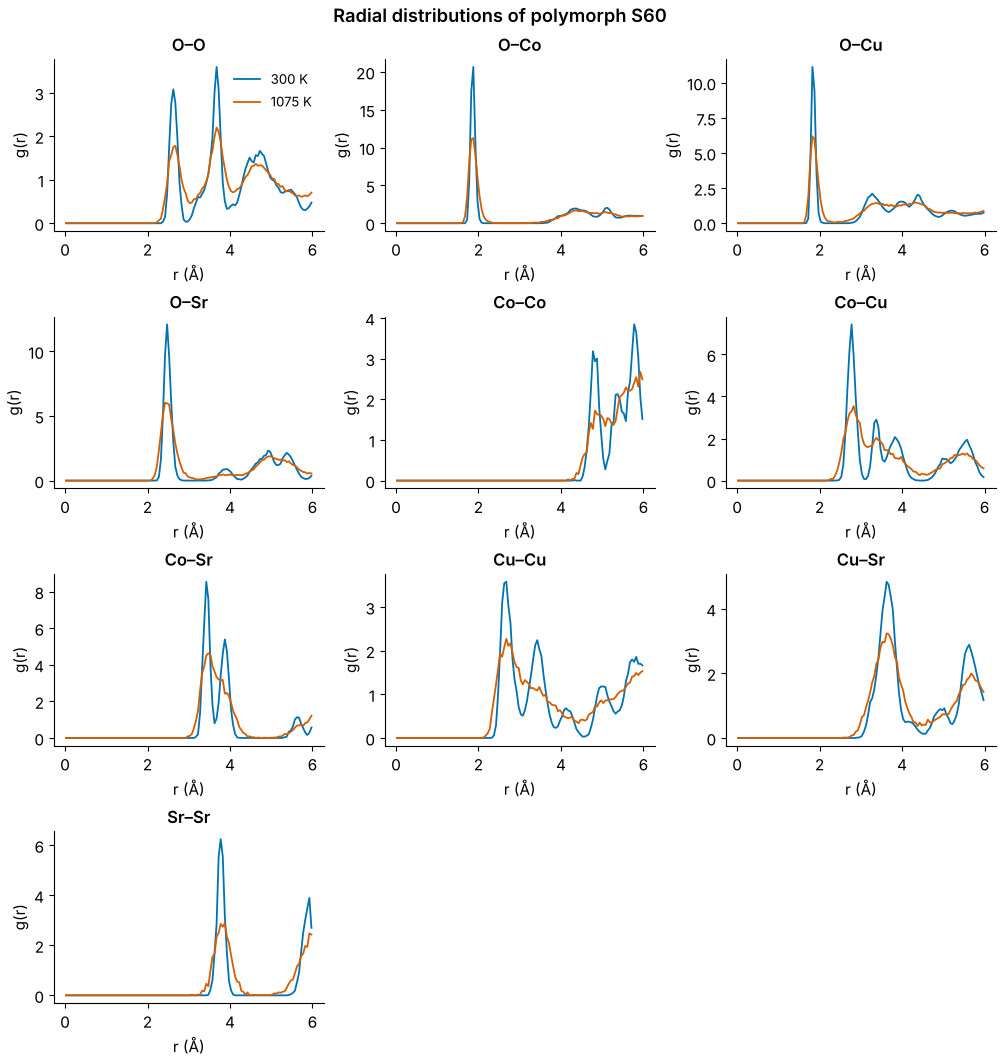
The radial distribution of each pair of elements in polymorph S60, at 300 and 1075 K.

The number of neighbours is the integral of 4πr²ρ g(r) out to the minimum after the first peak, on the finer steps. A peak under 0.8 doesn't count, and a pair is left out unless g(r), smoothed, then falls to under 1 and under 0.6 of the peak within the range gathered.

| T (K) | Pair | Peak (Å) | Height | Minimum (Å) | Of the second round the first | Of the first round the second |
| --- | --- | --- | --- | --- | --- | --- |
| 300 | O–O | 2.62 | 3.1 | 3.00 | 2.01 | 2.01 |
| 500 | O–O | 2.62 | 2.6 | 3.00 | 2.02 | 2.02 |
| 700 | O–O | 2.62 | 2.4 | 3.05 | 2.07 | 2.07 |
| 875 | O–O | 2.62 | 2.4 | 3.05 | 2.08 | 2.08 |
| 1075 | O–O | 2.68 | 1.8 | 3.10 | 2.16 | 2.16 |
| 300 | O–Co | 1.88 | 20.6 | 2.25 | 1.00 | 4.00 |
| 500 | O–Co | 1.88 | 17.3 | 2.35 | 1.00 | 4.00 |
| 700 | O–Co | 1.88 | 14.2 | 2.45 | 1.00 | 4.00 |
| 875 | O–Co | 1.88 | 13.1 | 2.55 | 1.00 | 4.00 |
| 1075 | O–Co | 1.88 | 11.3 | 2.85 | 0.99 | 3.96 |
| 300 | O–Cu | 1.83 | 11.1 | 2.25 | 1.50 | 2.00 |
| 500 | O–Cu | 1.83 | 9.1 | 2.35 | 1.50 | 2.00 |
| 700 | O–Cu | 1.83 | 7.8 | 2.35 | 1.50 | 2.00 |
| 875 | O–Cu | 1.83 | 6.9 | 2.40 | 1.51 | 2.01 |
| 1075 | O–Cu | 1.83 | 6.2 | 2.40 | 1.53 | 2.04 |
| 300 | O–Sr | 2.48 | 12.1 | 3.05 | 1.50 | 6.00 |
| 500 | O–Sr | 2.48 | 9.5 | 3.15 | 1.50 | 6.00 |
| 700 | O–Sr | 2.48 | 7.9 | 3.20 | 1.50 | 6.00 |
| 875 | O–Sr | 2.48 | 6.9 | 3.20 | 1.50 | 6.01 |
| 1075 | O–Sr | 2.43 | 6.0 | 3.30 | 1.51 | 6.05 |
| 300 | Co–Co | 4.78 | 3.2 | 5.10 | 2.02 | 2.02 |
| 500 | Co–Co | 4.83 | 2.7 | 5.15 | 2.09 | 2.09 |
| 700 | Co–Co | 4.78 | 2.3 | 5.15 | 2.10 | 2.10 |
| 300 | Co–Cu | 2.78 | 7.4 | 3.15 | 4.01 | 1.34 |
| 500 | Co–Cu | 2.78 | 5.5 | 3.15 | 4.01 | 1.34 |
| 700 | Co–Cu | 2.78 | 4.8 | 3.15 | 4.04 | 1.35 |
| 1075 | Co–Cu | 2.83 | 3.5 | 4.55 | 10.02 | 3.34 |
| 875 | Co–Sr | 3.43 | 5.0 | 4.70 | 4.00 | 4.00 |
| 1075 | Co–Sr | 3.48 | 4.6 | 4.90 | 4.00 | 4.00 |
| 300 | Cu–Cu | 2.68 | 3.6 | 3.10 | 2.73 | 2.73 |
| 500 | Cu–Cu | 2.62 | 3.0 | 3.10 | 2.78 | 2.78 |
| 875 | Cu–Cu | 2.68 | 2.5 | 4.50 | 7.21 | 7.21 |
| 1075 | Cu–Cu | 2.68 | 2.3 | 4.45 | 7.02 | 7.02 |
| 300 | Cu–Sr | 3.62 | 4.8 | 4.55 | 3.35 | 10.04 |
| 500 | Cu–Sr | 3.68 | 4.3 | 4.55 | 3.35 | 10.06 |
| 700 | Cu–Sr | 3.62 | 4.0 | 4.50 | 3.32 | 9.95 |
| 875 | Cu–Sr | 3.62 | 3.7 | 4.50 | 3.30 | 9.91 |
| 1075 | Cu–Sr | 3.62 | 3.2 | 4.50 | 3.29 | 9.88 |
| 300 | Sr–Sr | 3.78 | 6.2 | 4.25 | 2.00 | 2.00 |
| 500 | Sr–Sr | 3.73 | 4.4 | 4.35 | 2.00 | 2.00 |
| 700 | Sr–Sr | 3.73 | 3.8 | 4.40 | 2.00 | 2.00 |
| 875 | Sr–Sr | 3.83 | 3.4 | 4.55 | 2.00 | 2.00 |
| 1075 | Sr–Sr | 3.88 | 2.9 | 4.90 | 2.00 | 2.00 |

### Vibrational spectra

Each element's spectrum is the power of the Fourier transform of its velocities, in overlapping windows of 4 ps, with the frequencies corrected for the time step. For comparison the 864 harmonic modes of the same box were found at 0 K by finite displacements, up to 21.0 THz, and none is imaginary beyond 0.3i THz. The difference between the two is from expansion and anharmonic motion.

The spectrum of O in 1/THz, smoothed by a Gaussian of σ = 0.30 THz, up to 23.8 THz and without the empty rows:

| THz | Harmonic | 300 K | 500 K | 700 K | 875 K | 1075 K |
| --- | --- | --- | --- | --- | --- | --- |
| 0.25 | 0.002 | 0.001 | 0.001 | 0.001 | 0.001 | 0.001 |
| 0.75 | 0.004 | 0.006 | 0.006 | 0.005 | 0.007 | 0.008 |
| 1.25 | 0.016 | 0.019 | 0.020 | 0.016 | 0.022 | 0.022 |
| 1.75 | 0.027 | 0.027 | 0.026 | 0.023 | 0.026 | 0.028 |
| 2.25 | 0.022 | 0.023 | 0.021 | 0.021 | 0.023 | 0.026 |
| 2.75 | 0.019 | 0.020 | 0.022 | 0.021 | 0.023 | 0.028 |
| 3.25 | 0.022 | 0.021 | 0.027 | 0.022 | 0.024 | 0.027 |
| 3.75 | 0.020 | 0.017 | 0.021 | 0.017 | 0.018 | 0.022 |
| 4.25 | 0.012 | 0.013 | 0.015 | 0.015 | 0.016 | 0.021 |
| 4.75 | 0.014 | 0.014 | 0.017 | 0.017 | 0.018 | 0.021 |
| 5.25 | 0.014 | 0.012 | 0.015 | 0.016 | 0.018 | 0.024 |
| 5.75 | 0.012 | 0.015 | 0.019 | 0.023 | 0.026 | 0.033 |
| 6.25 | 0.019 | 0.026 | 0.029 | 0.035 | 0.037 | 0.037 |
| 6.75 | 0.029 | 0.044 | 0.041 | 0.041 | 0.036 | 0.032 |
| 7.25 | 0.051 | 0.044 | 0.029 | 0.025 | 0.021 | 0.025 |
| 7.75 | 0.023 | 0.014 | 0.011 | 0.013 | 0.016 | 0.026 |
| 8.25 | 0.002 | 0.005 | 0.011 | 0.018 | 0.024 | 0.030 |
| 8.75 | 0.001 | 0.015 | 0.025 | 0.027 | 0.031 | 0.033 |
| 9.25 | 0.027 | 0.030 | 0.034 | 0.030 | 0.033 | 0.035 |
| 9.75 | 0.040 | 0.031 | 0.032 | 0.030 | 0.030 | 0.037 |
| 10.25 | 0.031 | 0.030 | 0.024 | 0.025 | 0.030 | 0.044 |
| 10.75 | 0.017 | 0.014 | 0.018 | 0.029 | 0.042 | 0.059 |
| 11.25 | 0.001 | 0.016 | 0.033 | 0.054 | 0.068 | 0.080 |
| 11.75 | 0.015 | 0.057 | 0.078 | 0.093 | 0.096 | 0.098 |
| 12.25 | 0.117 | 0.108 | 0.101 | 0.112 | 0.107 | 0.098 |
| 12.75 | 0.109 | 0.106 | 0.106 | 0.114 | 0.110 | 0.094 |
| 13.25 | 0.079 | 0.111 | 0.120 | 0.112 | 0.105 | 0.088 |
| 13.75 | 0.108 | 0.126 | 0.116 | 0.098 | 0.090 | 0.082 |
| 14.25 | 0.137 | 0.119 | 0.091 | 0.074 | 0.077 | 0.081 |
| 14.75 | 0.129 | 0.074 | 0.059 | 0.069 | 0.080 | 0.085 |
| 15.25 | 0.057 | 0.045 | 0.058 | 0.089 | 0.095 | 0.090 |
| 15.75 | 0.025 | 0.066 | 0.092 | 0.108 | 0.104 | 0.090 |
| 16.25 | 0.059 | 0.118 | 0.127 | 0.110 | 0.094 | 0.082 |
| 16.75 | 0.133 | 0.135 | 0.113 | 0.088 | 0.073 | 0.069 |
| 17.25 | 0.150 | 0.099 | 0.076 | 0.068 | 0.062 | 0.062 |
| 17.75 | 0.098 | 0.057 | 0.060 | 0.068 | 0.062 | 0.056 |
| 18.25 | 0.046 | 0.047 | 0.070 | 0.069 | 0.059 | 0.048 |
| 18.75 | 0.047 | 0.069 | 0.071 | 0.057 | 0.049 | 0.037 |
| 19.25 | 0.072 | 0.075 | 0.052 | 0.043 | 0.038 | 0.028 |
| 19.75 | 0.090 | 0.045 | 0.040 | 0.029 | 0.025 | 0.020 |
| 20.25 | 0.035 | 0.039 | 0.025 | 0.015 | 0.015 | 0.014 |
| 20.75 | 0.041 | 0.019 | 0.010 | 0.009 | 0.009 | 0.010 |
| 21.25 | 0.025 | 0.005 | 0.005 | 0.006 | 0.007 | 0.008 |
| 21.75 | 0.001 | 0.003 | 0.004 | 0.005 | 0.005 | 0.006 |
| 22.25 | 0.000 | 0.002 | 0.003 | 0.004 | 0.004 | 0.005 |
| 22.75 | 0.000 | 0.001 | 0.002 | 0.003 | 0.004 | 0.005 |
| 23.25 | 0.000 | 0.001 | 0.002 | 0.003 | 0.003 | 0.004 |
| 23.75 | 0.000 | 0.001 | 0.002 | 0.002 | 0.003 | 0.004 |

The spectrum of Co in 1/THz, smoothed by a Gaussian of σ = 0.30 THz, up to 23.8 THz and without the empty rows:

| THz | Harmonic | 300 K | 500 K | 700 K | 875 K | 1075 K |
| --- | --- | --- | --- | --- | --- | --- |
| 0.25 | 0.007 | 0.004 | 0.003 | 0.003 | 0.003 | 0.004 |
| 0.75 | 0.014 | 0.020 | 0.017 | 0.014 | 0.018 | 0.020 |
| 1.25 | 0.043 | 0.050 | 0.050 | 0.041 | 0.054 | 0.054 |
| 1.75 | 0.067 | 0.064 | 0.063 | 0.054 | 0.060 | 0.067 |
| 2.25 | 0.056 | 0.057 | 0.053 | 0.051 | 0.058 | 0.071 |
| 2.75 | 0.049 | 0.050 | 0.050 | 0.050 | 0.056 | 0.075 |
| 3.25 | 0.053 | 0.056 | 0.059 | 0.053 | 0.059 | 0.073 |
| 3.75 | 0.049 | 0.049 | 0.054 | 0.049 | 0.054 | 0.072 |
| 4.25 | 0.045 | 0.053 | 0.064 | 0.066 | 0.068 | 0.096 |
| 4.75 | 0.107 | 0.112 | 0.117 | 0.132 | 0.136 | 0.140 |
| 5.25 | 0.217 | 0.194 | 0.196 | 0.233 | 0.232 | 0.201 |
| 5.75 | 0.199 | 0.188 | 0.210 | 0.237 | 0.228 | 0.208 |
| 6.25 | 0.151 | 0.178 | 0.180 | 0.186 | 0.182 | 0.159 |
| 6.75 | 0.143 | 0.174 | 0.150 | 0.140 | 0.118 | 0.098 |
| 7.25 | 0.159 | 0.123 | 0.086 | 0.069 | 0.056 | 0.057 |
| 7.75 | 0.050 | 0.033 | 0.029 | 0.029 | 0.031 | 0.040 |
| 8.25 | 0.004 | 0.011 | 0.018 | 0.024 | 0.029 | 0.034 |
| 8.75 | 0.001 | 0.015 | 0.026 | 0.028 | 0.033 | 0.031 |
| 9.25 | 0.018 | 0.027 | 0.032 | 0.031 | 0.032 | 0.027 |
| 9.75 | 0.030 | 0.037 | 0.038 | 0.030 | 0.024 | 0.023 |
| 10.25 | 0.046 | 0.040 | 0.026 | 0.018 | 0.014 | 0.019 |
| 10.75 | 0.026 | 0.013 | 0.009 | 0.010 | 0.012 | 0.018 |
| 11.25 | 0.001 | 0.004 | 0.008 | 0.012 | 0.016 | 0.022 |
| 11.75 | 0.002 | 0.010 | 0.015 | 0.021 | 0.023 | 0.025 |
| 12.25 | 0.016 | 0.018 | 0.019 | 0.023 | 0.023 | 0.023 |
| 12.75 | 0.014 | 0.015 | 0.017 | 0.021 | 0.022 | 0.021 |
| 13.25 | 0.006 | 0.015 | 0.021 | 0.022 | 0.023 | 0.021 |
| 13.75 | 0.013 | 0.022 | 0.027 | 0.024 | 0.024 | 0.022 |
| 14.25 | 0.022 | 0.029 | 0.027 | 0.022 | 0.025 | 0.026 |
| 14.75 | 0.034 | 0.023 | 0.020 | 0.027 | 0.032 | 0.030 |
| 15.25 | 0.016 | 0.017 | 0.025 | 0.038 | 0.039 | 0.033 |
| 15.75 | 0.009 | 0.033 | 0.043 | 0.042 | 0.039 | 0.033 |
| 16.25 | 0.038 | 0.051 | 0.051 | 0.039 | 0.034 | 0.029 |
| 16.75 | 0.062 | 0.047 | 0.042 | 0.032 | 0.026 | 0.025 |
| 17.25 | 0.053 | 0.038 | 0.029 | 0.027 | 0.025 | 0.021 |
| 17.75 | 0.043 | 0.024 | 0.029 | 0.030 | 0.024 | 0.018 |
| 18.25 | 0.022 | 0.026 | 0.035 | 0.025 | 0.019 | 0.013 |
| 18.75 | 0.031 | 0.033 | 0.026 | 0.015 | 0.012 | 0.009 |
| 19.25 | 0.043 | 0.023 | 0.013 | 0.008 | 0.007 | 0.007 |
| 19.75 | 0.027 | 0.009 | 0.006 | 0.005 | 0.005 | 0.005 |
| 20.25 | 0.007 | 0.004 | 0.003 | 0.003 | 0.003 | 0.004 |
| 20.75 | 0.002 | 0.002 | 0.002 | 0.002 | 0.002 | 0.003 |
| 21.25 | 0.001 | 0.001 | 0.001 | 0.002 | 0.002 | 0.002 |
| 21.75 | 0.000 | 0.001 | 0.001 | 0.001 | 0.001 | 0.002 |
| 22.25 | 0.000 | 0.001 | 0.001 | 0.001 | 0.001 | 0.001 |
| 22.75 | 0.000 | 0.000 | 0.001 | 0.001 | 0.001 | 0.001 |
| 23.25 | 0.000 | 0.000 | 0.001 | 0.001 | 0.001 | 0.001 |
| 23.75 | 0.000 | 0.000 | 0.000 | 0.001 | 0.001 | 0.001 |

The spectrum of Cu in 1/THz, smoothed by a Gaussian of σ = 0.30 THz, up to 23.8 THz and without the empty rows:

| THz | Harmonic | 300 K | 500 K | 700 K | 875 K | 1075 K |
| --- | --- | --- | --- | --- | --- | --- |
| 0.25 | 0.007 | 0.005 | 0.004 | 0.004 | 0.004 | 0.006 |
| 0.75 | 0.018 | 0.026 | 0.023 | 0.022 | 0.029 | 0.034 |
| 1.25 | 0.063 | 0.081 | 0.081 | 0.077 | 0.100 | 0.107 |
| 1.75 | 0.136 | 0.140 | 0.129 | 0.132 | 0.151 | 0.165 |
| 2.25 | 0.132 | 0.146 | 0.127 | 0.147 | 0.175 | 0.203 |
| 2.75 | 0.163 | 0.202 | 0.231 | 0.251 | 0.269 | 0.285 |
| 3.25 | 0.353 | 0.357 | 0.389 | 0.352 | 0.332 | 0.301 |
| 3.75 | 0.342 | 0.281 | 0.277 | 0.237 | 0.216 | 0.197 |
| 4.25 | 0.147 | 0.139 | 0.141 | 0.145 | 0.143 | 0.138 |
| 4.75 | 0.134 | 0.123 | 0.130 | 0.135 | 0.118 | 0.105 |
| 5.25 | 0.099 | 0.075 | 0.075 | 0.073 | 0.061 | 0.065 |
| 5.75 | 0.043 | 0.043 | 0.045 | 0.052 | 0.049 | 0.057 |
| 6.25 | 0.043 | 0.047 | 0.046 | 0.053 | 0.054 | 0.052 |
| 6.75 | 0.032 | 0.052 | 0.049 | 0.053 | 0.047 | 0.036 |
| 7.25 | 0.058 | 0.048 | 0.033 | 0.029 | 0.022 | 0.019 |
| 7.75 | 0.019 | 0.012 | 0.009 | 0.009 | 0.009 | 0.012 |
| 8.25 | 0.001 | 0.003 | 0.004 | 0.005 | 0.007 | 0.009 |
| 8.75 | 0.000 | 0.002 | 0.003 | 0.005 | 0.007 | 0.009 |
| 9.25 | 0.001 | 0.003 | 0.005 | 0.008 | 0.008 | 0.008 |
| 9.75 | 0.002 | 0.008 | 0.009 | 0.008 | 0.007 | 0.006 |
| 10.25 | 0.011 | 0.010 | 0.006 | 0.005 | 0.004 | 0.005 |
| 10.75 | 0.007 | 0.003 | 0.002 | 0.003 | 0.003 | 0.005 |
| 11.25 | 0.000 | 0.001 | 0.002 | 0.003 | 0.004 | 0.005 |
| 11.75 | 0.000 | 0.002 | 0.003 | 0.004 | 0.005 | 0.006 |
| 12.25 | 0.003 | 0.003 | 0.004 | 0.005 | 0.006 | 0.006 |
| 12.75 | 0.003 | 0.004 | 0.005 | 0.006 | 0.007 | 0.007 |
| 13.25 | 0.003 | 0.006 | 0.006 | 0.007 | 0.007 | 0.007 |
| 13.75 | 0.006 | 0.007 | 0.006 | 0.006 | 0.007 | 0.008 |
| 14.25 | 0.007 | 0.006 | 0.005 | 0.006 | 0.008 | 0.010 |
| 14.75 | 0.005 | 0.004 | 0.004 | 0.008 | 0.011 | 0.013 |
| 15.25 | 0.002 | 0.004 | 0.007 | 0.013 | 0.016 | 0.015 |
| 15.75 | 0.001 | 0.009 | 0.015 | 0.022 | 0.021 | 0.016 |
| 16.25 | 0.005 | 0.024 | 0.028 | 0.027 | 0.020 | 0.015 |
| 16.75 | 0.026 | 0.037 | 0.027 | 0.021 | 0.014 | 0.013 |
| 17.25 | 0.046 | 0.025 | 0.016 | 0.013 | 0.010 | 0.010 |
| 17.75 | 0.026 | 0.012 | 0.008 | 0.010 | 0.009 | 0.009 |
| 18.25 | 0.010 | 0.006 | 0.009 | 0.010 | 0.008 | 0.007 |
| 18.75 | 0.003 | 0.010 | 0.010 | 0.007 | 0.006 | 0.006 |
| 19.25 | 0.007 | 0.010 | 0.006 | 0.007 | 0.006 | 0.004 |
| 19.75 | 0.011 | 0.005 | 0.007 | 0.006 | 0.004 | 0.003 |
| 20.25 | 0.002 | 0.008 | 0.005 | 0.003 | 0.003 | 0.002 |
| 20.75 | 0.009 | 0.004 | 0.002 | 0.002 | 0.002 | 0.002 |
| 21.25 | 0.006 | 0.001 | 0.001 | 0.001 | 0.001 | 0.001 |
| 21.75 | 0.000 | 0.000 | 0.001 | 0.001 | 0.001 | 0.001 |
| 22.25 | 0.000 | 0.000 | 0.000 | 0.001 | 0.001 | 0.001 |
| 22.75 | 0.000 | 0.000 | 0.000 | 0.001 | 0.001 | 0.001 |
| 23.25 | 0.000 | 0.000 | 0.000 | 0.000 | 0.000 | 0.001 |
| 23.75 | 0.000 | 0.000 | 0.000 | 0.000 | 0.000 | 0.001 |

The spectrum of Sr in 1/THz, smoothed by a Gaussian of σ = 0.30 THz, up to 23.8 THz and without the empty rows:

| THz | Harmonic | 300 K | 500 K | 700 K | 875 K | 1075 K |
| --- | --- | --- | --- | --- | --- | --- |
| 0.25 | 0.010 | 0.006 | 0.004 | 0.004 | 0.004 | 0.006 |
| 0.75 | 0.021 | 0.032 | 0.026 | 0.023 | 0.030 | 0.034 |
| 1.25 | 0.068 | 0.081 | 0.077 | 0.064 | 0.086 | 0.084 |
| 1.75 | 0.092 | 0.094 | 0.088 | 0.081 | 0.096 | 0.102 |
| 2.25 | 0.075 | 0.096 | 0.081 | 0.082 | 0.094 | 0.110 |
| 2.75 | 0.079 | 0.093 | 0.098 | 0.105 | 0.117 | 0.144 |
| 3.25 | 0.122 | 0.144 | 0.166 | 0.169 | 0.195 | 0.226 |
| 3.75 | 0.233 | 0.257 | 0.293 | 0.294 | 0.312 | 0.303 |
| 4.25 | 0.363 | 0.338 | 0.370 | 0.355 | 0.327 | 0.293 |
| 4.75 | 0.311 | 0.267 | 0.268 | 0.277 | 0.234 | 0.198 |
| 5.25 | 0.197 | 0.155 | 0.147 | 0.145 | 0.135 | 0.127 |
| 5.75 | 0.087 | 0.089 | 0.089 | 0.096 | 0.096 | 0.102 |
| 6.25 | 0.087 | 0.094 | 0.085 | 0.092 | 0.087 | 0.084 |
| 6.75 | 0.086 | 0.097 | 0.079 | 0.081 | 0.070 | 0.060 |
| 7.25 | 0.085 | 0.078 | 0.054 | 0.048 | 0.037 | 0.034 |
| 7.75 | 0.038 | 0.025 | 0.018 | 0.018 | 0.016 | 0.019 |
| 8.25 | 0.004 | 0.006 | 0.007 | 0.008 | 0.009 | 0.012 |
| 8.75 | 0.000 | 0.004 | 0.005 | 0.006 | 0.007 | 0.008 |
| 9.25 | 0.003 | 0.005 | 0.005 | 0.005 | 0.005 | 0.006 |
| 9.75 | 0.004 | 0.004 | 0.004 | 0.004 | 0.004 | 0.005 |
| 10.25 | 0.002 | 0.003 | 0.002 | 0.003 | 0.003 | 0.004 |
| 10.75 | 0.001 | 0.002 | 0.002 | 0.002 | 0.003 | 0.004 |
| 11.25 | 0.000 | 0.001 | 0.002 | 0.003 | 0.004 | 0.005 |
| 11.75 | 0.001 | 0.004 | 0.005 | 0.005 | 0.005 | 0.005 |
| 12.25 | 0.008 | 0.007 | 0.005 | 0.005 | 0.005 | 0.004 |
| 12.75 | 0.006 | 0.005 | 0.004 | 0.004 | 0.004 | 0.003 |
| 13.25 | 0.002 | 0.003 | 0.003 | 0.003 | 0.003 | 0.003 |
| 13.75 | 0.001 | 0.002 | 0.002 | 0.002 | 0.002 | 0.002 |
| 14.25 | 0.002 | 0.002 | 0.002 | 0.002 | 0.002 | 0.002 |
| 14.75 | 0.002 | 0.002 | 0.001 | 0.001 | 0.001 | 0.001 |
| 15.25 | 0.001 | 0.001 | 0.001 | 0.001 | 0.001 | 0.001 |
| 15.75 | 0.001 | 0.001 | 0.001 | 0.001 | 0.001 | 0.001 |
| 16.25 | 0.000 | 0.001 | 0.001 | 0.001 | 0.001 | 0.001 |
| 16.75 | 0.000 | 0.001 | 0.001 | 0.001 | 0.001 | 0.001 |
| 17.25 | 0.000 | 0.001 | 0.001 | 0.001 | 0.001 | 0.001 |
| 17.75 | 0.000 | 0.000 | 0.000 | 0.001 | 0.001 | 0.001 |
| 18.25 | 0.000 | 0.000 | 0.000 | 0.001 | 0.001 | 0.001 |

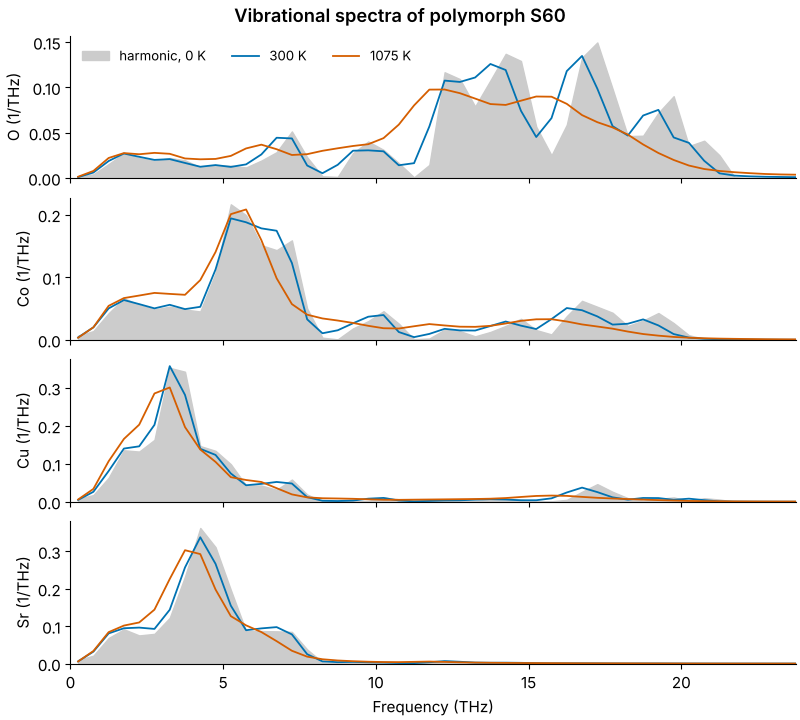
Each element's vibrational spectrum in polymorph S60, from its velocities at 300 and 1075 K, over the harmonic spectrum of the same box at 0 K (grey). Each curve has an area of 1.

Each element's mean frequency is the first moment of its spectrum before smoothing, from 0.2 THz to a quarter above the highest harmonic mode. Broad tails count in it, so it can rise while the peaks fall. The table has it in THz, with the error from the scatter between parts of the run, and its change from the harmonic one.

| Element | Harmonic | 300 K | 500 K | 700 K | 875 K | 1075 K |
| --- | --- | --- | --- | --- | --- | --- |
| O | 13.90 | 13.51 ± 0.08 (−2.8%) | 13.29 ± 0.09 (−4.4%) | 13.16 ± 0.05 (−5.3%) | 12.86 ± 0.03 (−7.5%) | 12.43 ± 0.04 (−10.6%) |
| Co | 8.12 | 7.88 ± 0.09 (−2.9%) | 7.86 ± 0.05 (−3.3%) | 7.70 ± 0.07 (−5.2%) | 7.48 ± 0.10 (−7.9%) | 7.20 ± 0.07 (−11.3%) |
| Cu | 5.00 | 4.93 ± 0.04 (−1.3%) | 4.81 ± 0.03 (−3.7%) | 4.88 ± 0.03 (−2.4%) | 4.67 ± 0.04 (−6.6%) | 4.55 ± 0.04 (−8.9%) |
| Sr | 4.49 | 4.44 ± 0.04 (−1.3%) | 4.37 ± 0.01 (−2.8%) | 4.43 ± 0.02 (−1.4%) | 4.28 ± 0.03 (−4.8%) | 4.22 ± 0.01 (−6.1%) |

